# Simulated properties of Na3Hg2HN6O19, polymorph F1 (part 3 of 3)

The nominal charges in Na3Hg2HN6O19 are Na +1, Hg +2, H +1, N +5 and O -2. A structure search gave the polymorphs and their orderings their names. “The learned potential” is the interatomic potential of that search. PET-MAD and PET-OMat are open learned potentials, and are named wherever they're used. These logs supplement a report on the compound, whose other calculations supply the inputs that aren't derived here.

F1-1, one ordering of polymorph F1, as relaxed in r²SCAN+rVV10 with no U, in fractional coordinates:
P21; a 7.922, b 8.053, c 11.723, α 90.0, β 91.4, γ 90.0
Na 2a 0.704 0.946 0.151
Na 2a 0.425 0.147 0.409
Na 2a 0.641 0.928 0.850
Hg 2a 0.031 0.749 0.393
Hg 2a 0.167 0.008 0.827
H 2a 0.996 0.275 0.831
N 2a 0.395 0.127 0.026
N 2a 0.111 0.340 0.366
N 2a 0.413 0.980 0.627
N 2a 0.650 0.283 0.745
N 2a 0.146 0.718 0.981
N 2a 0.797 0.085 0.398
O 2a 0.583 0.500 0.035
O 2a 0.159 0.741 0.873
O 2a 0.278 0.644 0.271
O 2a 0.834 0.074 0.984
O 2a 0.947 0.050 0.379
O 2a 0.502 0.431 0.454
O 2a 0.534 0.290 0.814
O 2a 0.239 0.680 0.519
O 2a 0.182 0.304 0.277
O 2a 0.273 0.223 0.003
O 2a 0.022 0.926 0.634
O 2a 0.406 0.890 0.717
O 2a 0.337 0.115 0.623
O 2a 0.828 0.790 0.540
O 2a 0.493 0.158 0.107
O 2a 0.114 0.837 0.044
O 2a 0.679 0.032 0.338
O 2a 0.702 0.408 0.693
O 2a 0.088 0.249 0.779
Na has 7 or 9 O at 2.30–2.80 Å; Hg has 4 or 5 O at 2.12–2.59 Å (uncounted ones from 2.60); H has 1 O at 0.98 Å; N has 3 O at 1.23–1.29 Å.
By those neighbours, the Na polyhedra share corners and edges with one another and form sheets; the Hg polyhedra share corners with one another and form isolated groups; no two H share an anion; no two N share an anion. All the bonds between cations and anions together form a three-dimensional network.

A calculation below may use another cell or other axes, or relax the structure again.

## Dopants in polymorph F1 of Na₃Hg₂HN₆O₁₉

### The set-up

A dopant is useful if it takes a site as an ion of another charge, and leaves its spare electron or hole in a band. For each of the crystal's ions, the ion of one charge more or less that is nearest to it in tabulated radius, from a list of common dopants, was tried where one was near enough.

The supercell of 124 atoms, the settings of VASP's r²SCAN+rVV10, the formation energy and the crystal's chemical potentials are those of the native point defects. There the perfect cell's energy was −1182.8852 eV, and HSE06's band edges gave E_v = −1.424 eV and a gap of 4.39 eV.

### The dopants' chemical potentials

Each dopant is as rich as it can be without forming its pure element, or one of a few of its binaries with the crystal's elements. Unlike the crystal's own competing phases, these keep their calculated energies. Its other compounds weren't calculated, and any that form first would raise its formation energy, so these values favour dissolving it. The transition levels don't depend on that. A substitute was tried ionised and neutral, and with one more carrier if the neutral one kept its first, since two carriers together can be cheaper than one.

VASP's last line for each pure dopant is this, with the cell that it's for.

```
La2     1 F= -.59036755E+02 E0= -.59027918E+02  d E =-.176738E-01
Ca1     1 F= -.67510948E+01 E0= -.67486531E+01  d E =-.488345E-02
F4      1 F= -.11426469E+02 E0= -.11426469E+02  d E =-.148604E-58
Ag1     1 F= -.21035940E+02 E0= -.21035164E+02  d E =-.155172E-02
Si2     1 F= -.17405182E+02 E0= -.17405182E+02  d E =-.170225E-09
```

So for each atom they have −29.5140 eV for La, −6.7487 eV for Ca, −2.8566 eV for F, −21.0352 eV for Ag and −8.7026 eV for Si.

For the binaries it printed these.

```
La2O3       1 F= -.95201155E+02 E0= -.95201155E+02  d E =-.177122E-37
Ca1O1       1 F= -.19049449E+02 E0= -.19049449E+02  d E =-.453446E-72
Na1F1       1 F= -.12111441E+02 E0= -.12111441E+02  d E =-.635794E-47
Hg1F2       1 F= -.59573662E+02 E0= -.59573662E+02  d E =-.109652E-14
Hg2F2       1 F= -.10915494E+03 E0= -.10915494E+03  d E =-.920811E-14
F2H2        1 F= -.19069991E+02 E0= -.19069991E+02  d E =-.144227E-22
O2Ag4       1 F= -.96500126E+02 E0= -.96500126E+02  d E =-.935247E-18
O2Ag6       1 F= -.13889612E+03 E0= -.13889276E+03  d E =-.672092E-02
Ag2O2       1 F= -.54335470E+02 E0= -.54331093E+02  d E =-.875395E-02
Si3O6       1 F= -.88068474E+02 E0= -.88068474E+02  d E =-.595657E-55
```

A binary D_m X_n with a formation energy ΔH from the pure elements allows at most Δμ(D) = (ΔH − n Δμ(X))/m.

| Binary | ΔH (eV for its formula) | Most Δμ of the dopant, O-rich (eV) | Most Δμ of the dopant, O-poor (eV) |
|---|---|---|---|
| La₂O₃ | −19.15 | −9.59 | −8.87 |
| CaO | −6.62 | −6.64 | −6.16 |
| NaF | −5.98 | −1.80 | −2.08 |
| HgF₂ | −4.80 | −1.85 | −2.13 |
| HgF | −2.66 | −1.56 | −2.12 |
| HF | −3.27 | −1.60 | −1.81 |
| Ag₂O | −0.50 | −0.26 | −0.02 |
| Ag₃O | −0.66 | −0.23 | −0.07 |
| AgO | −0.45 | −0.47 | 0.01 |
| SiO₂ | −9.30 | −9.33 | −8.37 |

The lowest limit counts, and the pure element's is 0.

| Dopant | Δμ, O-rich (eV) | Δμ, O-poor (eV) |
|---|---|---|
| La | −9.59, by La₂O₃ | −8.87, by La₂O₃ |
| Ca | −6.64, by CaO | −6.16, by CaO |
| F | −1.85, by HgF₂ | −2.13, by HgF₂ |
| Ag | −0.47, by AgO | −0.07, by Ag₃O |
| Si | −9.33, by SiO₂ | −8.37, by SiO₂ |

### Choosing each dopant's site

Each was first relaxed on every distinct site, neutral, in the potential PET-MAD, which returned these energies in eV. A star marks a relaxation that hadn't ended. An element's distinct sites are numbered, and so are the voids between the atoms, the widest first.

| Dopant | Sites |
|---|---|
| La-on-Hg substitute | Hg1 −777.935; Hg2 −777.470 |
| Ca-on-Na substitute | Na1 −768.081; Na2 −768.394; Na3 −768.018 |
| F-on-O substitute | O1 −760.242; O2 −760.171; O3 −760.584; O4 −760.060; O5 −760.436; O6 −760.729; O7 −760.453; O8 −760.433; O9 −760.360; O10 −760.323; O11 −760.375; O12 −760.802; O13 −760.753; O14 −760.374; O15 −760.271; O16 −760.087; O17 −760.443; O18 −760.505; O19 −761.327 |
| Ag-on-Hg substitute | Hg1 −765.896; Hg2 −765.857 |
| Si-on-N substitute | N1 −764.946; N2 −765.920; N3 −764.678*; N4 −764.903; N5 −765.444; N6 −765.519* |

Together these 32 relaxations took 4 min of wall time on 60 CPU cores.

### The dopants, one by one

Each cell's orbitals, correction and error bar are found as for the native defects.

#### The La-on-Hg substitute, on site Hg1

##### Charge +1

VASP printed this energy after each step of the relaxation, in eV, and then these last iterations.

```
   1 F= -.11725484E+04 E0= -.11725484E+04  d E =-.423988E-17
   1 F= -.11725892E+04 E0= -.11725892E+04  d E =-.117259E+04
   2 F= -.11726449E+04 E0= -.11726449E+04  d E =-.117264E+04
   3 F= -.11715250E+04 E0= -.11715250E+04  d E =-.117153E+04
   4 F= -.11730903E+04 E0= -.11730903E+04  d E =-.117309E+04
   5 F= -.11734364E+04 E0= -.11734364E+04  d E =-.117344E+04
   6 F= -.11722593E+04 E0= -.11722593E+04  d E =-.117226E+04
   7 F= -.11736054E+04 E0= -.11736054E+04  d E =-.117361E+04
   8 F= -.11726196E+04 E0= -.11726196E+04  d E =-.117262E+04
   9 F= -.11736971E+04 E0= -.11736971E+04  d E =-.117370E+04
  10 F= -.11732210E+04 E0= -.11732210E+04  d E =-.117322E+04
  11 F= -.11737687E+04 E0= -.11737687E+04  d E =-.117377E+04
  12 F= -.11735654E+04 E0= -.11735654E+04  d E =-.117357E+04
  13 F= -.11738109E+04 E0= -.11738109E+04  d E =-.117381E+04
  14 F= -.11736850E+04 E0= -.11736850E+04  d E =-.117368E+04
  15 F= -.11738395E+04 E0= -.11738395E+04  d E =-.117384E+04
  16 F= -.11738075E+04 E0= -.11738075E+04  d E =-.117381E+04
  17 F= -.11738556E+04 E0= -.11738556E+04  d E =-.117386E+04
  18 F= -.11738641E+04 E0= -.11738641E+04  d E =-.117386E+04
  19 F= -.11738000E+04 E0= -.11738000E+04  d E =-.117380E+04
  20 F= -.11738716E+04 E0= -.11738716E+04  d E =-.117387E+04
  21 F= -.11738389E+04 E0= -.11738389E+04  d E =-.117384E+04
  22 F= -.11738794E+04 E0= -.11738794E+04  d E =-.117388E+04
  23 F= -.11738765E+04 E0= -.11738765E+04  d E =-.117388E+04
  24 F= -.11738446E+04 E0= -.11738446E+04  d E =-.117384E+04
  25 F= -.11738821E+04 E0= -.11738821E+04  d E =-.117388E+04
  26 F= -.11738480E+04 E0= -.11738480E+04  d E =-.117385E+04
  27 F= -.11738814E+04 E0= -.11738814E+04  d E =-.117388E+04
  28 F= -.11738655E+04 E0= -.11738655E+04  d E =-.117387E+04
  29 F= -.11738489E+04 E0= -.11738489E+04  d E =-.117385E+04
   1 F= -.11738489E+04 E0= -.11738489E+04  d E =-.286007E-40
   1 F= -.11738823E+04 E0= -.11738823E+04  d E =-.294801E-38

       N       E                     dE             d eps       ncg     rms          rms(c)
...
DAV:   4    -0.117390125399E+04   -0.20261E-01   -0.10085E+00  1232   0.256E+00    0.150E+00
DAV:   5    -0.117388518748E+04    0.16067E-01   -0.27326E-01  1016   0.131E+00    0.587E-01
DAV:   6    -0.117388454984E+04    0.63764E-03   -0.38014E-02  1200   0.686E-01    0.413E-01
DAV:   7    -0.117388292063E+04    0.16292E-02   -0.10533E-02  1064   0.497E-01    0.171E-01
DAV:   8    -0.117388231091E+04    0.60971E-03   -0.62045E-03  1272   0.261E-01    0.854E-02
DAV:   9    -0.117388229492E+04    0.15994E-04   -0.18733E-03   848   0.112E-01
   1 F= -.11738823E+04 E0= -.11738823E+04  d E =-.294801E-38

  free  energy   TOTEN  =     -1173.88229492 eV
  energy  without entropy=    -1173.88229492  energy(sigma->0) =    -1173.88229492
```

At this charge every ion could keep its nominal one. It started from the perfect crystal's positions, slightly shaken. In 32 steps F fell by 1.33 eV, E0 ended at −1173.8823 eV, and the largest force ended at 0.352 eV/Å. Its electrons are even in number, and this run had no unpaired spins. The relaxation and the second sampling of k took 58 min of wall time on 16 CPU cores.

Its atoms are H 1 to 4, N 5 to 28, O 29 to 104, Na 105 to 116, La 117 and Hg 118 to 124. These are the relaxed atoms nearest to the defect, and any others that moved far.

| Atom | From the defect (Å) | Offset x, y, z (Å) | Moved (Å) |
|---|---|---|---|
| La117 (the defect's) | 0.00 | 0.00 0.00 0.00 | 0.30 |
| O62 | 2.42 | −0.67 0.15 −2.32 | 0.12 |
| O71 | 2.48 | −0.48 2.42 −0.21 | 0.19 |
| O74 | 2.53 | 2.12 −0.50 1.29 | 0.31 |
| O44 | 2.54 | −0.07 −2.47 −0.59 | 0.18 |
| O59 | 2.57 | −2.39 −0.96 −0.13 | 0.41 |
| O42 | 2.61 | −1.64 0.46 1.99 | 0.49 |
| O69 | 2.63 | 2.01 −0.77 −1.51 | 0.20 |
| O96 | 2.67 | 2.09 1.33 −0.98 | 0.33 |
| O87 | 2.69 | 0.41 −1.46 2.22 | 0.31 |
| O77 | 2.86 | 0.24 1.40 2.48 | 0.27 |
| H4 | 3.01 | 0.00 0.43 −2.98 | 0.20 |
| N28 | 3.04 | 1.67 −1.26 2.21 | 0.19 |
| N25 | 3.09 | 2.59 0.36 −1.64 | 0.24 |
| Hg121 | 3.68 | −1.17 −1.78 −3.00 | 0.30 |
| O63 | 4.32 | −1.13 0.82 4.09 | 0.67 |

VASP's levels round the last filled one were these, in eV.

```
 k-point     1 :       0.2300    0.2700   -0.2500
  band No.  band energies     occupation
    374      -0.3830      2.00000
    375      -0.3600      2.00000
    376      -0.3236      2.00000
    377      -0.3087      2.00000
    378      -0.2768      2.00000
    379      -0.2460      2.00000
    380       2.6677      0.00000
    381       2.6981      0.00000
    382       2.7960      0.00000
    383       3.0662      0.00000
    384       3.0944      0.00000
    385       3.1470      0.00000
```

The mean potential at the atoms differs from the perfect cell's so that −0.170 eV is added to each, and the perfect cell's highest filled level, −0.511 eV, is taken away. The shares are from VASP's projections on the atoms.

| Band | Level (eV) | Filling | Atoms spanned | Largest shares |
|---|---|---|---|---|
| 379 | 0.09 | 1.00 | 4.8 | O97 28%, O72 26%, O88 25% |
| 380 | 3.01 | 0.00 | 18.6 | Hg120 17%, Hg123 9%, N18 6% |

VASP's potentials at the atoms were these, in eV.

```
       1 -40.1700       2 -40.0984       3 -40.0823       4 -40.1289       5 -77.0310
       6 -77.1860       7 -76.6349       8 -77.4357       9 -76.7471      10 -76.9659
      11 -77.2809      12 -77.4930      13 -76.8162      14 -77.1564      15 -77.1344
      16 -77.1511      17 -77.0408      18 -77.3925      19 -76.7139      20 -77.0869
      21 -76.8079      22 -76.9702      23 -77.4180      24 -77.3371      25 -77.2565
      26 -77.5118      27 -76.6313      28 -77.4062      29 -78.8858      30 -79.4448
      31 -78.6327      32 -79.3414      33 -78.9924      34 -78.8519      35 -78.5589
      36 -79.2780      37 -79.0331      38 -78.8380      39 -79.0334      40 -78.5369
      41 -78.5549      42 -79.3522      43 -78.8274      44 -79.2878      45 -79.6946
      46 -79.1905      47 -79.0096      48 -78.6024      49 -79.0095      50 -78.9613
      51 -78.7764      52 -78.5686      53 -78.9731      54 -78.5907      55 -79.1002
      56 -78.7621      57 -79.4185      58 -78.6593      59 -78.9984      60 -79.3075
      61 -78.3309      62 -78.1360      63 -79.3609      64 -78.9746      65 -78.4711
      66 -79.1408      67 -78.8663      68 -79.5291      69 -79.0925      70 -79.1469
      71 -79.3029      72 -78.4522      73 -78.6153      74 -79.2818      75 -79.2143
      76 -78.8362      77 -79.2504      78 -78.6624      79 -78.4769      80 -79.0438
      81 -78.8445      82 -79.1133      83 -79.5300      84 -79.3241      85 -79.3106
      86 -79.1400      87 -79.2913      88 -78.5316      89 -78.7736      90 -78.6695
      91 -79.3193      92 -78.6667      93 -79.2427      94 -78.7471      95 -79.2311
      96 -79.0829      97 -78.4593      98 -79.5546      99 -78.4084     100 -78.3859
     101 -78.9337     102 -78.9606     103 -78.5306     104 -79.2743     105 -51.1918
     106 -51.1841     107 -51.2119     108 -51.1083     109 -51.1083     110 -51.2380
     111 -51.2789     112 -51.0068     113 -51.1662     114 -51.0572     115 -51.1771
     116 -51.3392     117-108.0285     118 -46.6881     119 -46.7568     120 -46.7854
     121 -47.0035     122 -46.8081     123 -46.7557     124 -46.7996
```

The point-charge model gives +0.261 eV for the images. Beyond 5.65 Å the 61 far atoms' potentials differ from the model's by −0.160 V, with a scatter of 0.056 V. So E_corr = 0.261 − (+1)(−0.160) = +0.421 eV.

E_defect − E_perfect = −1173.8823 − (−1182.8852) = 9.003 eV.

With the second sampling of k the same atoms gave this.

```
   1 F= -.11739187E+04 E0= -.11739187E+04  d E =-.295946E-16
```

There the difference is −1173.9187 − (−1182.9206) = 9.002 eV. The error bar is √(0.001² + 0.056² + 0.006²), which is rounded to 0.06 eV.

Against the pure elements, with E_F = 0, E_f = 9.003 + (0.421) + (−49.057) − (−29.514) + (+1)(−1.424) = −11.54 ± 0.06 eV. It becomes −11.54 + (−1.10) − (−9.59) = −3.05 eV when O-rich and −11.54 + (−0.55) − (−8.87) = −3.22 eV when O-poor.

##### Charge 0

VASP printed this energy after each step of the relaxation, in eV, and then these last iterations.

```
   1 F= -.11691579E+04 E0= -.11691535E+04  d E =-.867885E-02  mag=     1.0000
   1 F= -.11680711E+04 E0= -.11680665E+04  d E =-.116807E+04  mag=     1.0000
   2 F= -.11703799E+04 E0= -.11703777E+04  d E =-.117038E+04  mag=     1.0000
   3 F= -.11698141E+04 E0= -.11698100E+04  d E =-.116981E+04  mag=     1.0000
   4 F= -.11709748E+04 E0= -.11709725E+04  d E =-.117097E+04  mag=     1.0000
   5 F= -.11703030E+04 E0= -.11703006E+04  d E =-.117030E+04  mag=     1.0000
   6 F= -.11710853E+04 E0= -.11710826E+04  d E =-.117109E+04  mag=     1.0000
   7 F= -.11708390E+04 E0= -.11708390E+04  d E =-.117084E+04  mag=     1.0000
   8 F= -.11711796E+04 E0= -.11711796E+04  d E =-.117118E+04  mag=     0.6913
   9 F= -.11711021E+04 E0= -.11711021E+04  d E =-.117110E+04  mag=     0.9578
  10 F= -.11713069E+04 E0= -.11713069E+04  d E =-.117131E+04  mag=     0.9999
  11 F= -.11713098E+04 E0= -.11713098E+04  d E =-.117131E+04  mag=     1.0020
  12 F= -.11706950E+04 E0= -.11706950E+04  d E =-.117069E+04  mag=     0.9962
  13 F= -.11711230E+04 E0= -.11711230E+04  d E =-.117112E+04  mag=     1.0002
  14 F= -.11713332E+04 E0= -.11713332E+04  d E =-.117133E+04  mag=     0.9919
  15 F= -.11711793E+04 E0= -.11711793E+04  d E =-.117118E+04  mag=     1.0021
  16 F= -.11714352E+04 E0= -.11714352E+04  d E =-.117144E+04  mag=     1.0005
  17 F= -.11713223E+04 E0= -.11713223E+04  d E =-.117132E+04  mag=     1.0017
  18 F= -.11714901E+04 E0= -.11714901E+04  d E =-.117149E+04  mag=     0.9983
  19 F= -.11713446E+04 E0= -.11713446E+04  d E =-.117134E+04  mag=     1.0002
  20 F= -.11715056E+04 E0= -.11715056E+04  d E =-.117151E+04  mag=     0.9988
  21 F= -.11713147E+04 E0= -.11713147E+04  d E =-.117131E+04  mag=     0.9993
  22 F= -.11715079E+04 E0= -.11715079E+04  d E =-.117151E+04  mag=     0.9999
  23 F= -.11714322E+04 E0= -.11714322E+04  d E =-.117143E+04  mag=     1.0004
  24 F= -.11715372E+04 E0= -.11715372E+04  d E =-.117154E+04  mag=     1.0001
  25 F= -.11715143E+04 E0= -.11715143E+04  d E =-.117151E+04  mag=     1.0005
  26 F= -.11715487E+04 E0= -.11715487E+04  d E =-.117155E+04  mag=     0.9997
  27 F= -.11715321E+04 E0= -.11715321E+04  d E =-.117153E+04  mag=     1.0000
  28 F= -.11715268E+04 E0= -.11715268E+04  d E =-.117153E+04  mag=     0.9996
  29 F= -.11714821E+04 E0= -.11714821E+04  d E =-.117148E+04  mag=     0.9992
  30 F= -.11715464E+04 E0= -.11715464E+04  d E =-.117155E+04  mag=     1.0001
  31 F= -.11715285E+04 E0= -.11715285E+04  d E =-.117153E+04  mag=     1.0000
  32 F= -.11714916E+04 E0= -.11714916E+04  d E =-.117149E+04  mag=     0.9997
  33 F= -.11715520E+04 E0= -.11715520E+04  d E =-.117155E+04  mag=     1.0001
   1 F= -.11715521E+04 E0= -.11715521E+04  d E =-.247977E-13  mag=     1.0000

       N       E                     dE             d eps       ncg     rms          rms(c)
DAV:   1    -0.117155205791E+04   -0.11716E+04   -0.81246E-05   880   0.370E-02    0.163E-02
DAV:   2    -0.117155205251E+04    0.54036E-05   -0.30072E-05   880   0.245E-02    0.752E-03
DAV:   3    -0.117155205057E+04    0.19337E-05   -0.10406E-05   840   0.164E-02    0.387E-03
DAV:   4    -0.117155205130E+04   -0.72752E-06   -0.73847E-06   832   0.125E-02
   1 F= -.11715521E+04 E0= -.11715521E+04  d E =-.247977E-13  mag=     1.0000

  free  energy   TOTEN  =     -1171.55205130 eV
  energy  without entropy=    -1171.55205130  energy(sigma->0) =    -1171.55205130
```

It has 1 electron more than the nominal charges would give. It started from PET-MAD's structure, with the bonds round one or two ions bent to hold the extra charge, slightly shaken. In 35 steps F fell by 2.39 eV, E0 ended at −1171.5521 eV, and the largest force ended at 0.362 eV/Å. The cell's moment is 1.00 μB. The relaxation and the second sampling of k took 116 min of wall time on 16 CPU cores.

Its atoms are H 1 to 4, N 5 to 28, O 29 to 104, Na 105 to 116, La 117 and Hg 118 to 124. These are the relaxed atoms nearest to the defect, and any others that moved far or hold much spin, with the moments that VASP found in their spheres.

| Atom | From the defect (Å) | Offset x, y, z (Å) | Moved (Å) | Moment (μB) |
|---|---|---|---|---|
| La117 (the defect's) | 0.00 | 0.00 0.00 0.00 | 0.30 | 0.00 |
| O62 | 2.43 | −0.60 0.08 −2.36 | 0.18 | 0.00 |
| O71 | 2.48 | −0.45 2.44 −0.20 | 0.16 | 0.01 |
| O74 | 2.53 | 2.12 −0.59 1.25 | 0.27 | 0.00 |
| O59 | 2.55 | −2.33 −1.03 −0.17 | 0.38 | 0.00 |
| O44 | 2.59 | −0.02 −2.53 −0.57 | 0.19 | 0.00 |
| O42 | 2.61 | −1.63 0.42 1.99 | 0.50 | 0.00 |
| O69 | 2.66 | 2.02 −0.80 −1.53 | 0.22 | 0.00 |
| O96 | 2.68 | 2.13 1.30 −0.99 | 0.31 | 0.00 |
| O87 | 2.72 | 0.42 −1.56 2.19 | 0.36 | 0.00 |
| O77 | 2.79 | 0.33 1.19 2.50 | 0.37 | 0.00 |
| H4 | 3.03 | 0.08 0.36 −3.01 | 0.24 | 0.00 |
| N28 | 3.05 | 1.68 −1.34 2.17 | 0.19 | 0.00 |
| N25 | 3.11 | 2.62 0.32 −1.65 | 0.24 | 0.00 |
| O85 | 3.22 | −2.47 1.89 −0.82 | 0.39 | 0.01 |
| Hg121 | 3.69 | −1.07 −1.87 −3.00 | 0.34 | 0.00 |
| O98 | 4.22 | −2.17 3.58 0.53 | 0.42 | 0.03 |
| O50 | 4.26 | −2.99 −2.65 −1.49 | 0.32 | 0.00 |
| O63 | 4.31 | −1.10 0.73 4.10 | 0.65 | 0.01 |
| Hg123 | 4.71 | −0.25 4.08 2.33 | 0.06 | 0.40 |
| O66 | 4.84 | 1.52 4.57 0.42 | 0.34 | 0.02 |
| O61 | 6.13 | 0.66 4.07 4.54 | 0.18 | 0.10 |

VASP's levels round the last filled one were these, in eV.

```
 spin component 1
 k-point     1 :       0.2300    0.2700   -0.2500
  band No.  band energies     occupation
    375      -0.3740      1.00000
    376      -0.3278      1.00000
    377      -0.3087      1.00000
    378      -0.3005      1.00000
    379      -0.0832      1.00000
    380       1.8993      1.00000
    381       2.6305      0.00000
    382       2.7872      0.00000
    383       2.9780      0.00000
    384       3.0302      0.00000
    385       3.1227      0.00000
    386       3.1700      0.00000
 spin component 2
 k-point     1 :       0.2300    0.2700   -0.2500
  band No.  band energies     occupation
    374      -0.3844      1.00000
    375      -0.3437      1.00000
    376      -0.3232      1.00000
    377      -0.3020      1.00000
    378      -0.2933      1.00000
    379      -0.0217      1.00000
    380       2.5150      0.00000
    381       2.6331      0.00000
    382       2.7968      0.00000
    383       2.9809      0.00000
    384       3.0334      0.00000
    385       3.1262      0.00000
```

The mean potential at the atoms differs from the perfect cell's so that −0.188 eV is added to each, and the perfect cell's highest filled level, −0.511 eV, is taken away. The shares are from VASP's projections on the atoms.

| Spin | Band | Level (eV) | Filling | Atoms spanned | Largest shares |
|---|---|---|---|---|---|
| up | 379 | 0.24 | 1.00 | 3.4 | O92 33%, O73 32%, O90 29% |
| up | 380 | 2.22 | 1.00 | 3.5 | Hg123 52%, O61 11%, O98 5% |
| up | 381 | 2.95 | 0.00 | 10.7 | Hg120 25%, Hg122 9%, N18 7% |
| down | 379 | 0.30 | 1.00 | 3.5 | O90 31%, O92 31%, O73 30% |
| down | 380 | 2.84 | 0.00 | 4.6 | Hg123 44%, O61 10%, Hg119 4% |

E_defect − E_perfect = −1171.5521 − (−1182.8852) = 11.333 eV.

With the second sampling of k the same atoms gave this.

```
   1 F= -.11715930E+04 E0= -.11715930E+04  d E =-.459854E-11  mag=     1.0000
```

There the difference is −1171.5930 − (−1182.9206) = 11.328 eV. The error bar is √(0.005² + 0.006²), which is rounded to 0.01 eV.

Against the pure elements, with E_F = 0, E_f = 11.333 + (−49.057) − (−29.514) = −8.21 ± 0.01 eV. It becomes −8.21 + (−1.10) − (−9.59) = 0.28 eV when O-rich and −8.21 + (−0.55) − (−8.87) = 0.11 eV when O-poor.

##### Charge −1

VASP printed this energy after each step of the relaxation, in eV, and then these last iterations.

```
   1 F= -.11689052E+04 E0= -.11689009E+04  d E =-.864854E-02
   1 F= -.11671318E+04 E0= -.11671315E+04  d E =-.116713E+04
   2 F= -.11690333E+04 E0= -.11690306E+04  d E =-.116903E+04
   3 F= -.11690053E+04 E0= -.11690053E+04  d E =-.116901E+04
   4 F= -.11691396E+04 E0= -.11691378E+04  d E =-.116914E+04
   5 F= -.11691539E+04 E0= -.11691539E+04  d E =-.116915E+04
   6 F= -.11689455E+04 E0= -.11689455E+04  d E =-.116895E+04
   7 F= -.11692528E+04 E0= -.11692528E+04  d E =-.116925E+04
   8 F= -.11689899E+04 E0= -.11689899E+04  d E =-.116899E+04
   9 F= -.11694334E+04 E0= -.11694334E+04  d E =-.116943E+04
  10 F= -.11690500E+04 E0= -.11690500E+04  d E =-.116905E+04
  11 F= -.11693600E+04 E0= -.11693600E+04  d E =-.116936E+04
  12 F= -.11693536E+04 E0= -.11693536E+04  d E =-.116935E+04
  13 F= -.11693910E+04 E0= -.11693910E+04  d E =-.116939E+04
  14 F= -.11692462E+04 E0= -.11692462E+04  d E =-.116925E+04
  15 F= -.11694309E+04 E0= -.11694309E+04  d E =-.116943E+04
  16 F= -.11693675E+04 E0= -.11693675E+04  d E =-.116937E+04
   1 F= -.11694308E+04 E0= -.11694308E+04  d E =-.958768E-22

       N       E                     dE             d eps       ncg     rms          rms(c)
...
DAV:   7    -0.116943682870E+04    0.58624E-02   -0.10881E-01  1096   0.115E+00    0.657E-01
DAV:   8    -0.116943134719E+04    0.54815E-02   -0.42554E-02  1408   0.750E-01    0.269E-01
DAV:   9    -0.116943147300E+04   -0.12581E-03   -0.20218E-02   952   0.335E-01    0.212E-01
DAV:  10    -0.116943114030E+04    0.33270E-03   -0.25481E-03   904   0.217E-01    0.114E-01
DAV:  11    -0.116943081593E+04    0.32437E-03   -0.25312E-03   856   0.247E-01    0.475E-02
DAV:  12    -0.116943081041E+04    0.55226E-05   -0.11520E-03   640   0.110E-01
   1 F= -.11694308E+04 E0= -.11694308E+04  d E =-.958768E-22

  free  energy   TOTEN  =     -1169.43081041 eV
  energy  without entropy=    -1169.43081041  energy(sigma->0) =    -1169.43081041
```

It has 2 electrons more than the nominal charges would give. It started from the neutral state's atoms. In 18 steps F fell by 0.53 eV, E0 ended at −1169.4308 eV, and the largest force ended at 0.601 eV/Å. Its electrons are even in number, and this run had no unpaired spins. The relaxation and the second sampling of k took 54 min of wall time on 16 CPU cores.

Its atoms are H 1 to 4, N 5 to 28, O 29 to 104, Na 105 to 116, La 117 and Hg 118 to 124. These are the relaxed atoms nearest to the defect, and any others that moved far.

| Atom | From the defect (Å) | Offset x, y, z (Å) | Moved (Å) |
|---|---|---|---|
| La117 (the defect's) | 0.00 | 0.00 0.00 0.00 | 0.36 |
| O62 | 2.42 | −0.51 −0.04 −2.36 | 0.26 |
| O71 | 2.48 | −0.24 2.43 −0.41 | 0.17 |
| O59 | 2.51 | −2.24 −1.13 −0.20 | 0.35 |
| O74 | 2.58 | 2.15 −0.74 1.22 | 0.28 |
| O42 | 2.58 | −1.55 0.31 2.04 | 0.48 |
| O44 | 2.67 | 0.06 −2.61 −0.54 | 0.20 |
| O69 | 2.71 | 2.06 −0.86 −1.53 | 0.28 |
| O96 | 2.71 | 2.24 1.22 −0.94 | 0.29 |
| O85 | 2.75 | −2.21 1.50 −0.68 | 0.74 |
| O77 | 2.80 | 0.45 0.90 2.61 | 0.54 |
| O87 | 2.80 | 0.46 −1.71 2.17 | 0.44 |
| N26 | 2.97 | −1.51 2.54 −0.35 | 0.32 |
| H4 | 3.03 | 0.18 0.23 −3.01 | 0.30 |
| Hg121 | 3.68 | −0.97 −1.98 −2.94 | 0.36 |
| O98 | 4.10 | −2.04 3.56 0.07 | 0.91 |
| O63 | 4.34 | −1.07 0.61 4.17 | 0.59 |
| Hg123 | 4.41 | −0.06 3.78 2.27 | 0.30 |
| O65 | 4.68 | −4.16 1.54 1.50 | 0.34 |
| O41 | 4.91 | 2.98 2.99 2.50 | 0.31 |
| O66 | 4.96 | 1.82 4.62 0.14 | 0.76 |
| N6 | 5.01 | 1.03 4.84 −0.79 | 0.42 |
| O37 | 5.03 | 1.26 4.45 −1.96 | 0.60 |
| O90 | 5.38 | −2.54 3.11 3.58 | 0.42 |

VASP's levels round the last filled one were these, in eV.

```
 k-point     1 :       0.2300    0.2700   -0.2500
  band No.  band energies     occupation
    375      -0.3841      2.00000
    376      -0.3529      2.00000
    377      -0.2546      2.00000
    378      -0.2135      2.00000
    379       0.2334      2.00000
    380       1.8412      2.00000
    381       2.5606      0.00000
    382       2.7296      0.00000
    383       2.8612      0.00000
    384       2.9715      0.00000
    385       3.0460      0.00000
    386       3.1691      0.00000
```

The mean potential at the atoms differs from the perfect cell's so that −0.188 eV is added to each, and the perfect cell's highest filled level, −0.511 eV, is taken away. The shares are from VASP's projections on the atoms.

| Band | Level (eV) | Filling | Atoms spanned | Largest shares |
|---|---|---|---|---|
| 378 | 0.11 | 1.00 | 5.2 | O82 27%, O66 25%, O37 23% |
| 379 | 0.56 | 1.00 | 3.3 | O92 34%, O90 31%, O73 30% |
| 380 | 2.16 | 1.00 | 2.8 | Hg123 58%, O61 13%, O90 4% |
| 381 | 2.88 | 0.00 | 11.2 | Hg120 24%, Hg122 10%, O99 7% |

VASP's potentials at the atoms were these, in eV.

```
       1 -40.3958       2 -40.2787       3 -39.3776       4 -40.3697       5 -76.8500
       6 -76.6156       7 -76.8127       8 -77.0525       9 -76.8886      10 -77.2133
      11 -77.4860      12 -77.7930      13 -77.0254      14 -77.3341      15 -77.3044
      16 -76.7734      17 -77.2672      18 -77.5161      19 -76.5791      20 -77.2033
      21 -76.2207      22 -77.1295      23 -77.5749      24 -77.3399      25 -77.3540
      26 -76.8900      27 -76.7454      28 -77.3783      29 -79.0922      30 -79.6313
      31 -78.8057      32 -79.6496      33 -79.1545      34 -79.0596      35 -78.7109
      36 -79.0098      37 -78.4391      38 -78.6031      39 -79.1447      40 -78.6867
      41 -78.4484      42 -79.0721      43 -78.6112      44 -79.3882      45 -80.0127
      46 -79.3884      47 -79.1799      48 -78.7795      49 -78.7359      50 -79.1136
      51 -79.0017      52 -78.7167      53 -78.6634      54 -78.7120      55 -79.2803
      56 -78.9951      57 -79.6727      58 -78.8255      59 -79.1715      60 -79.4319
      61 -77.0803      62 -78.3544      63 -79.0464      64 -79.2011      65 -78.6865
      66 -78.5394      67 -79.0445      68 -79.6594      69 -79.1547      70 -79.1554
      71 -78.9493      72 -78.5509      73 -77.9198      74 -79.2376      75 -79.3279
      76 -79.0770      77 -79.1405      78 -78.5033      79 -78.6472      80 -79.1201
      81 -79.0710      82 -78.6762      83 -79.4442      84 -79.4833      85 -78.7523
      86 -79.2133      87 -79.2902      88 -78.6535      89 -78.9297      90 -77.9566
      91 -79.2965      92 -78.0209      93 -79.3787      94 -78.8871      95 -79.2527
      96 -79.1693      97 -78.5477      98 -78.9392      99 -78.4952     100 -78.4302
     101 -79.0406     102 -78.6695     103 -78.4208     104 -79.4092     105 -51.4617
     106 -51.2441     107 -51.2538     108 -51.2361     109 -50.8373     110 -51.3167
     111 -51.4632     112 -51.3718     113 -51.3274     114 -51.1636     115 -51.3242
     116 -51.5372     117-108.0396     118 -46.7819     119 -46.6027     120 -46.9258
     121 -47.3522     122 -47.0370     123 -44.3541     124 -46.7797
```

Hg123, 4.4 Å away, lies 2.4 V from the far atoms' median. So the alignment leaves out N16, O49, O61, H3 and O92.

The point-charge model gives +0.261 eV for the images. Beyond 5.65 Å the 56 remaining far atoms' potentials differ from the model's by −0.275 V, with a scatter of 0.212 V. So E_corr = 0.261 − (−1)(−0.275) = −0.014 eV.

E_defect − E_perfect = −1169.4308 − (−1182.8852) = 13.454 eV.

With the second sampling of k the same atoms gave this.

```
   1 F= -.11694760E+04 E0= -.11694760E+04  d E =-.740332E-30
```

There the difference is −1169.4760 − (−1182.9206) = 13.445 eV. The error bar is √(0.010² + 0.212² + 0.009²), which is rounded to 0.21 eV.

Against the pure elements, with E_F = 0, E_f = 13.454 + (−0.014) + (−49.057) − (−29.514) + (−1)(−1.424) = −4.68 ± 0.21 eV. It becomes −4.68 + (−1.10) − (−9.59) = 3.81 eV when O-rich and −4.68 + (−0.55) − (−8.87) = 3.65 eV when O-poor.

##### Its transition levels

Its lowest states cross where E_F = (−8.21 − (−11.54))/1 = 3.33 eV, from +1 to 0 and E_F = (−4.68 − (−8.21))/1 = 3.53 eV, from 0 to −1.

#### The Ca-on-Na substitute, on site Na2

##### Charge +1

VASP printed this energy after each step of the relaxation, in eV, and then these last iterations.

```
   1 F= -.11906465E+04 E0= -.11906465E+04  d E =-.199487E-12
   1 F= -.11884896E+04 E0= -.11884896E+04  d E =-.118849E+04
   2 F= -.11908717E+04 E0= -.11908717E+04  d E =-.119087E+04
   3 F= -.11902326E+04 E0= -.11902326E+04  d E =-.119023E+04
   4 F= -.11909603E+04 E0= -.11909603E+04  d E =-.119096E+04
   5 F= -.11908188E+04 E0= -.11908188E+04  d E =-.119082E+04
   6 F= -.11909750E+04 E0= -.11909750E+04  d E =-.119097E+04
   7 F= -.11908040E+04 E0= -.11908040E+04  d E =-.119080E+04
   8 F= -.11910272E+04 E0= -.11910272E+04  d E =-.119103E+04
   9 F= -.11909403E+04 E0= -.11909403E+04  d E =-.119094E+04
  10 F= -.11910098E+04 E0= -.11910098E+04  d E =-.119101E+04
  11 F= -.11909549E+04 E0= -.11909549E+04  d E =-.119095E+04
  12 F= -.11910540E+04 E0= -.11910540E+04  d E =-.119105E+04
  13 F= -.11909268E+04 E0= -.11909268E+04  d E =-.119093E+04
  14 F= -.11910200E+04 E0= -.11910200E+04  d E =-.119102E+04
  15 F= -.11910794E+04 E0= -.11910794E+04  d E =-.119108E+04
  16 F= -.11910325E+04 E0= -.11910325E+04  d E =-.119103E+04
  17 F= -.11910840E+04 E0= -.11910840E+04  d E =-.119108E+04
  18 F= -.11910511E+04 E0= -.11910511E+04  d E =-.119105E+04
  19 F= -.11910832E+04 E0= -.11910832E+04  d E =-.119108E+04
  20 F= -.11910542E+04 E0= -.11910542E+04  d E =-.119105E+04
  21 F= -.11910920E+04 E0= -.11910920E+04  d E =-.119109E+04
  22 F= -.11910436E+04 E0= -.11910436E+04  d E =-.119104E+04
  23 F= -.11910899E+04 E0= -.11910899E+04  d E =-.119109E+04
  24 F= -.11910749E+04 E0= -.11910749E+04  d E =-.119107E+04
  25 F= -.11910638E+04 E0= -.11910638E+04  d E =-.119106E+04
  26 F= -.11910198E+04 E0= -.11910198E+04  d E =-.119102E+04
  27 F= -.11910852E+04 E0= -.11910852E+04  d E =-.119109E+04
  28 F= -.11910475E+04 E0= -.11910475E+04  d E =-.119105E+04
   1 F= -.11910852E+04 E0= -.11910852E+04  d E =-.146705E-11

       N       E                     dE             d eps       ncg     rms          rms(c)
...
DAV:   4    -0.119108983475E+04    0.40708E-02   -0.36109E-01   968   0.155E+00    0.124E+00
DAV:   5    -0.119108738703E+04    0.24477E-02   -0.13929E-01   904   0.858E-01    0.471E-01
DAV:   6    -0.119108577332E+04    0.16137E-02   -0.16727E-02   960   0.345E-01    0.312E-01
DAV:   7    -0.119108571534E+04    0.57979E-04   -0.11481E-02   960   0.284E-01    0.185E-01
DAV:   8    -0.119108516349E+04    0.55185E-03   -0.33278E-03   960   0.163E-01    0.678E-02
DAV:   9    -0.119108517981E+04   -0.16312E-04   -0.14397E-03   720   0.863E-02
   1 F= -.11910852E+04 E0= -.11910852E+04  d E =-.146705E-11

  free  energy   TOTEN  =     -1191.08517981 eV
  energy  without entropy=    -1191.08517981  energy(sigma->0) =    -1191.08517981
```

At this charge every ion could keep its nominal one. It started from the perfect crystal's positions, slightly shaken. In 30 steps F fell by 0.44 eV, E0 ended at −1191.0852 eV, and the largest force ended at 0.416 eV/Å. Its electrons are even in number, and this run had no unpaired spins. The relaxation and the second sampling of k took 36 min of wall time on 16 CPU cores.

Its atoms are H 1 to 4, N 5 to 28, O 29 to 104, Na 105 to 115, Ca 116 and Hg 117 to 124. These are the relaxed atoms nearest to the defect, and any others that moved far.

| Atom | From the defect (Å) | Offset x, y, z (Å) | Moved (Å) |
|---|---|---|---|
| Ca116 (the defect's) | 0.00 | 0.00 0.00 0.00 | 0.09 |
| O85 | 2.43 | 1.97 −1.07 −0.92 | 0.11 |
| O58 | 2.44 | −0.98 −1.93 −1.13 | 0.10 |
| O104 | 2.45 | −2.05 1.16 0.66 | 0.08 |
| O72 | 2.46 | 0.61 2.29 0.67 | 0.15 |
| O65 | 2.50 | 0.51 −1.87 1.58 | 0.08 |
| O79 | 2.50 | −0.75 −0.28 2.37 | 0.16 |
| O88 | 2.56 | 1.23 1.78 −1.36 | 0.16 |
| O75 | 2.57 | −1.78 1.10 −1.49 | 0.20 |
| O98 | 2.64 | 2.52 0.16 0.78 | 0.10 |
| N7 | 2.89 | −0.19 −1.40 2.52 | 0.04 |
| N18 | 2.91 | −2.46 1.48 −0.50 | 0.09 |
| N27 | 2.92 | 1.23 2.63 −0.38 | 0.03 |
| N26 | 2.95 | 2.89 −0.59 −0.20 | 0.07 |

VASP's levels round the last filled one were these, in eV.

```
 k-point     1 :       0.2300    0.2700   -0.2500
  band No.  band energies     occupation
    376      -0.6298      2.00000
    377      -0.5613      2.00000
    378      -0.4677      2.00000
    379      -0.4534      2.00000
    380      -0.4142      2.00000
    381      -0.3523      2.00000
    382       2.5188      0.00000
    383       2.5717      0.00000
    384       2.5880      0.00000
    385       2.6238      0.00000
    386       2.9680      0.00000
    387       3.0113      0.00000
```

The mean potential at the atoms differs from the perfect cell's so that −0.050 eV is added to each, and the perfect cell's highest filled level, −0.511 eV, is taken away. The shares are from VASP's projections on the atoms.

| Band | Level (eV) | Filling | Atoms spanned | Largest shares |
|---|---|---|---|---|
| 381 | 0.11 | 1.00 | 4.2 | O41 30%, O103 28%, O78 26% |
| 382 | 2.98 | 0.00 | 17.6 | Hg119 14%, N18 12%, Hg121 9% |

VASP's potentials at the atoms were these, in eV.

```
       1 -40.3607       2 -40.3968       3 -40.2645       4 -40.2651       5 -77.0179
       6 -77.3457       7 -77.2239       8 -77.1882       9 -76.8895      10 -77.1448
      11 -77.6230      12 -77.4425      13 -77.1630      14 -77.3140      15 -76.8196
      16 -77.2383      17 -77.1267      18 -77.6215      19 -76.7223      20 -77.2351
      21 -77.0169      22 -77.1135      23 -77.3874      24 -77.5896      25 -76.9117
      26 -77.5219      27 -77.1854      28 -77.2553      29 -79.0823      30 -79.8291
      31 -78.9557      32 -79.2657      33 -79.1821      34 -78.6305      35 -78.6946
      36 -79.3960      37 -79.2116      38 -78.8291      39 -79.1662      40 -79.1345
      41 -78.5733      42 -79.1347      43 -78.8224      44 -79.5318      45 -79.5730
      46 -79.5268      47 -79.1499      48 -78.9338      49 -79.0654      50 -78.7388
      51 -78.9587      52 -78.6977      53 -79.0864      54 -78.7410      55 -79.4649
      56 -78.9485      57 -79.3549      58 -79.0230      59 -78.6580      60 -79.4734
      61 -78.4665      62 -78.5660      63 -79.0426      64 -79.0349      65 -79.0183
      66 -79.3346      67 -79.0420      68 -79.5164      69 -78.7386      70 -79.4130
      71 -79.3854      72 -79.0260      73 -78.8290      74 -79.3892      75 -79.4794
      76 -78.9203      77 -79.1190      78 -78.6241      79 -79.0607      80 -79.1930
      81 -78.9167      82 -79.2761      83 -79.7970      84 -79.3060      85 -79.3746
      86 -78.7062      87 -79.1044      88 -79.0648      89 -78.9232      90 -78.8487
      91 -79.0961      92 -78.8817      93 -79.1992      94 -78.9101      95 -79.5024
      96 -78.7640      97 -79.0800      98 -79.6089      99 -78.6942     100 -78.6650
     101 -79.0903     102 -78.9388     103 -78.5329     104 -79.5436     105 -51.3389
     106 -51.1696     107 -51.3865     108 -51.1785     109 -51.2442     110 -51.3500
     111 -51.2770     112 -51.2455     113 -51.1720     114 -51.2733     115 -51.3858
     116 -51.2501     117 -46.9187     118 -46.8362     119 -46.9181     120 -46.9266
     121 -46.8736     122 -47.1122     123 -46.8630     124 -47.1219
```

The point-charge model gives +0.261 eV for the images. Beyond 5.65 Å the 60 far atoms' potentials differ from the model's by −0.036 V, with a scatter of 0.069 V. So E_corr = 0.261 − (+1)(−0.036) = +0.296 eV.

E_defect − E_perfect = −1191.0852 − (−1182.8852) = −8.200 eV.

With the second sampling of k the same atoms gave this.

```
   1 F= -.11911205E+04 E0= -.11911205E+04  d E =-.291612E-24
```

There the difference is −1191.1205 − (−1182.9206) = −8.200 eV. The error bar is √(0.000² + 0.069² + 0.013²), which is rounded to 0.07 eV.

Against the pure elements, with E_F = 0, E_f = −8.200 + (0.296) + (−3.278) − (−6.749) + (+1)(−1.424) = −5.86 ± 0.07 eV. It becomes −5.86 + (−4.17) − (−6.64) = −3.39 eV when O-rich and −5.86 + (−3.89) − (−6.16) = −3.59 eV when O-poor.

##### Charge 0

VASP printed this energy after each step of the relaxation, in eV, and then these last iterations.

```
   1 F= -.11869602E+04 E0= -.11869556E+04  d E =-.935574E-02  mag=    -1.0079
   1 F= -.11838062E+04 E0= -.11838026E+04  d E =-.118381E+04  mag=    -1.0001
   2 F= -.11879923E+04 E0= -.11879882E+04  d E =-.118799E+04  mag=    -1.0002
   3 F= -.11866812E+04 E0= -.11866804E+04  d E =-.118668E+04  mag=    -1.0000
   4 F= -.11882830E+04 E0= -.11882820E+04  d E =-.118828E+04  mag=    -0.9998
   5 F= -.11862955E+04 E0= -.11862948E+04  d E =-.118630E+04  mag=    -0.9998
   6 F= -.11884867E+04 E0= -.11884863E+04  d E =-.118849E+04  mag=    -1.0000
   7 F= -.11880194E+04 E0= -.11880193E+04  d E =-.118802E+04  mag=    -1.0001
   8 F= -.11884845E+04 E0= -.11884844E+04  d E =-.118848E+04  mag=    -0.9999
   9 F= -.11884723E+04 E0= -.11884723E+04  d E =-.118847E+04  mag=    -0.9999
  10 F= -.11876321E+04 E0= -.11876321E+04  d E =-.118763E+04  mag=    -1.0001
  11 F= -.11885937E+04 E0= -.11885937E+04  d E =-.118859E+04  mag=    -1.0001
  12 F= -.11883077E+04 E0= -.11883077E+04  d E =-.118831E+04  mag=    -1.0000
  13 F= -.11886542E+04 E0= -.11886542E+04  d E =-.118865E+04  mag=    -1.0000
  14 F= -.11885401E+04 E0= -.11885401E+04  d E =-.118854E+04  mag=    -0.9999
  15 F= -.11887240E+04 E0= -.11887240E+04  d E =-.118872E+04  mag=    -1.0000
  16 F= -.11886352E+04 E0= -.11886352E+04  d E =-.118864E+04  mag=    -1.0000
  17 F= -.11887667E+04 E0= -.11887667E+04  d E =-.118877E+04  mag=    -1.0000
  18 F= -.11887247E+04 E0= -.11887247E+04  d E =-.118872E+04  mag=    -1.0000
  19 F= -.11887957E+04 E0= -.11887957E+04  d E =-.118880E+04  mag=    -1.0000
  20 F= -.11888117E+04 E0= -.11888117E+04  d E =-.118881E+04  mag=    -1.0000
  21 F= -.11887378E+04 E0= -.11887378E+04  d E =-.118874E+04  mag=    -1.0000
  22 F= -.11888263E+04 E0= -.11888263E+04  d E =-.118883E+04  mag=    -1.0000
  23 F= -.11888119E+04 E0= -.11888119E+04  d E =-.118881E+04  mag=    -1.0000
  24 F= -.11887932E+04 E0= -.11887932E+04  d E =-.118879E+04  mag=    -1.0000
  25 F= -.11887672E+04 E0= -.11887672E+04  d E =-.118877E+04  mag=    -1.0000
  26 F= -.11888210E+04 E0= -.11888210E+04  d E =-.118882E+04  mag=    -1.0000
  27 F= -.11886822E+04 E0= -.11886822E+04  d E =-.118868E+04  mag=    -1.0000
  28 F= -.11888360E+04 E0= -.11888360E+04  d E =-.118884E+04  mag=    -1.0000
  29 F= -.11888102E+04 E0= -.11888102E+04  d E =-.118881E+04  mag=    -1.0000
  30 F= -.11888391E+04 E0= -.11888391E+04  d E =-.118884E+04  mag=    -1.0000
  31 F= -.11888226E+04 E0= -.11888226E+04  d E =-.118882E+04  mag=    -1.0000
  32 F= -.11888224E+04 E0= -.11888224E+04  d E =-.118882E+04  mag=    -1.0000
  33 F= -.11887393E+04 E0= -.11887393E+04  d E =-.118874E+04  mag=    -1.0000
  34 F= -.11888392E+04 E0= -.11888392E+04  d E =-.118884E+04  mag=    -1.0000
  35 F= -.11887441E+04 E0= -.11887441E+04  d E =-.118874E+04  mag=    -1.0000
   1 F= -.11888393E+04 E0= -.11888393E+04  d E =-.494051E-17  mag=    -1.0000

       N       E                     dE             d eps       ncg     rms          rms(c)
...
DAV:   4    -0.118884995460E+04    0.63469E-01   -0.66562E-01  1984   0.215E+00    0.137E+00
DAV:   5    -0.118884310384E+04    0.68508E-02   -0.22687E-01  2016   0.124E+00    0.603E-01
DAV:   6    -0.118884126770E+04    0.18361E-02   -0.39089E-02  2120   0.539E-01    0.452E-01
DAV:   7    -0.118884004441E+04    0.12233E-02   -0.10073E-02  2112   0.385E-01    0.205E-01
DAV:   8    -0.118883929897E+04    0.74545E-03   -0.36798E-03  2072   0.233E-01    0.787E-02
DAV:   9    -0.118883925463E+04    0.44335E-04   -0.18275E-03  1680   0.132E-01
   1 F= -.11888393E+04 E0= -.11888393E+04  d E =-.494051E-17  mag=    -1.0000

  free  energy   TOTEN  =     -1188.83925463 eV
  energy  without entropy=    -1188.83925463  energy(sigma->0) =    -1188.83925463
```

It has 1 electron more than the nominal charges would give. It started from PET-MAD's structure, with the bonds round one or two ions bent to hold the extra charge, slightly shaken. In 37 steps F fell by 1.88 eV, E0 ended at −1188.8392 eV, and the largest force ended at 0.295 eV/Å. The cell's moment is −1.00 μB. The relaxation and the second sampling of k took 85 min of wall time on 16 CPU cores.

Its atoms are H 1 to 4, N 5 to 28, O 29 to 104, Na 105 to 115, Ca 116 and Hg 117 to 124. These are the relaxed atoms nearest to the defect, and any others that moved far or hold much spin, with the moments that VASP found in their spheres.

| Atom | From the defect (Å) | Offset x, y, z (Å) | Moved (Å) | Moment (μB) |
|---|---|---|---|---|
| Ca116 (the defect's) | 0.00 | 0.00 0.00 0.00 | 0.15 | 0.00 |
| O85 | 2.40 | 1.94 −1.10 −0.89 | 0.12 | 0.00 |
| O104 | 2.42 | −1.88 1.42 0.55 | 0.44 | −0.01 |
| O58 | 2.45 | −1.03 −1.93 −1.09 | 0.12 | 0.00 |
| O79 | 2.49 | −0.71 −0.22 2.37 | 0.25 | 0.00 |
| O65 | 2.49 | 0.42 −1.89 1.56 | 0.10 | 0.00 |
| O88 | 2.51 | 1.19 1.77 −1.31 | 0.16 | 0.00 |
| O72 | 2.56 | 0.78 2.32 0.76 | 0.37 | 0.00 |
| O98 | 2.63 | 2.50 0.10 0.82 | 0.11 | 0.00 |
| O75 | 2.63 | −1.87 0.97 −1.58 | 0.27 | −0.02 |
| N7 | 2.88 | −0.21 −1.37 2.52 | 0.10 | −0.01 |
| N18 | 2.92 | −2.42 1.53 −0.59 | 0.22 | −0.02 |
| N26 | 2.94 | 2.87 −0.64 −0.17 | 0.10 | 0.00 |
| N27 | 2.95 | 1.27 2.64 −0.36 | 0.11 | 0.00 |
| Hg119 | 4.49 | −3.75 0.79 2.34 | 0.06 | −0.39 |
| O60 | 5.64 | −5.59 0.32 0.65 | 0.32 | −0.06 |

VASP's levels round the last filled one were these, in eV.

```
 spin component 1
 k-point     1 :       0.2300    0.2700   -0.2500
  band No.  band energies     occupation
    376      -0.6080      1.00000
    377      -0.5369      1.00000
    378      -0.4994      1.00000
    379      -0.4277      1.00000
    380      -0.3996      1.00000
    381      -0.1578      1.00000
    382       2.4197      0.00000
    383       2.5095      0.00000
    384       2.5586      0.00000
    385       2.6171      0.00000
    386       2.8363      0.00000
    387       2.9641      0.00000
 spin component 2
 k-point     1 :       0.2300    0.2700   -0.2500
  band No.  band energies     occupation
    377      -0.5638      1.00000
    378      -0.5101      1.00000
    379      -0.4707      1.00000
    380      -0.4083      1.00000
    381      -0.2113      1.00000
    382       1.8487      1.00000
    383       2.5067      0.00000
    384       2.5480      0.00000
    385       2.5997      0.00000
    386       2.8348      0.00000
    387       2.9582      0.00000
    388       3.0521      0.00000
```

The mean potential at the atoms differs from the perfect cell's so that −0.067 eV is added to each, and the perfect cell's highest filled level, −0.511 eV, is taken away. The shares are from VASP's projections on the atoms.

| Spin | Band | Level (eV) | Filling | Atoms spanned | Largest shares |
|---|---|---|---|---|---|
| up | 381 | 0.29 | 1.00 | 3.5 | O52 33%, O35 31%, O54 29% |
| up | 382 | 2.86 | 0.00 | 5.6 | Hg119 40%, O99 9%, O60 5% |
| down | 381 | 0.23 | 1.00 | 3.4 | O35 32%, O54 31%, O52 31% |
| down | 382 | 2.29 | 1.00 | 3.7 | Hg119 50%, O99 10%, O60 7% |
| down | 383 | 2.95 | 0.00 | 10.1 | Hg123 28%, O61 6%, Hg118 5% |

E_defect − E_perfect = −1188.8392 − (−1182.8852) = −5.954 eV.

With the second sampling of k the same atoms gave this.

```
   1 F= -.11888792E+04 E0= -.11888792E+04  d E =-.693246E-14  mag=    -1.0000
```

There the difference is −1188.8792 − (−1182.9206) = −5.959 eV. The error bar is √(0.005² + 0.006²), which is rounded to 0.01 eV.

Against the pure elements, with E_F = 0, E_f = −5.954 + (−3.278) − (−6.749) = −2.48 ± 0.01 eV. It becomes −2.48 + (−4.17) − (−6.64) = −0.02 eV when O-rich and −2.48 + (−3.89) − (−6.16) = −0.22 eV when O-poor.

##### Its transition levels

Its lowest states cross where E_F = (−2.48 − (−5.86))/1 = 3.37 eV, from +1 to 0. This leaves out charge −1, for which no run reached a usable energy, and which could add a level or replace one.

#### The F-on-O substitute, on site O19

##### Charge +1

VASP printed this energy after each step of the relaxation, in eV, and then these last iterations.

```
   1 F= -.11798735E+04 E0= -.11798735E+04  d E =-.268962E-14
   1 F= -.11806256E+04 E0= -.11806256E+04  d E =-.118063E+04
   2 F= -.11808567E+04 E0= -.11808567E+04  d E =-.118086E+04
   3 F= -.11802610E+04 E0= -.11802610E+04  d E =-.118026E+04
   4 F= -.11811806E+04 E0= -.11811806E+04  d E =-.118118E+04
   5 F= -.11796222E+04 E0= -.11796222E+04  d E =-.117962E+04
   6 F= -.11813294E+04 E0= -.11813294E+04  d E =-.118133E+04
   7 F= -.11808038E+04 E0= -.11808038E+04  d E =-.118080E+04
   8 F= -.11814495E+04 E0= -.11814495E+04  d E =-.118145E+04
   9 F= -.11812143E+04 E0= -.11812143E+04  d E =-.118121E+04
  10 F= -.11815105E+04 E0= -.11815105E+04  d E =-.118151E+04
  11 F= -.11813963E+04 E0= -.11813963E+04  d E =-.118140E+04
  12 F= -.11815563E+04 E0= -.11815563E+04  d E =-.118156E+04
  13 F= -.11814466E+04 E0= -.11814466E+04  d E =-.118145E+04
  14 F= -.11815873E+04 E0= -.11815873E+04  d E =-.118159E+04
  15 F= -.11814888E+04 E0= -.11814888E+04  d E =-.118149E+04
  16 F= -.11816105E+04 E0= -.11816105E+04  d E =-.118161E+04
  17 F= -.11815453E+04 E0= -.11815453E+04  d E =-.118155E+04
  18 F= -.11816235E+04 E0= -.11816235E+04  d E =-.118162E+04
  19 F= -.11816042E+04 E0= -.11816042E+04  d E =-.118160E+04
  20 F= -.11815921E+04 E0= -.11815921E+04  d E =-.118159E+04
  21 F= -.11814723E+04 E0= -.11814723E+04  d E =-.118147E+04
  22 F= -.11816247E+04 E0= -.11816247E+04  d E =-.118162E+04
  23 F= -.11815231E+04 E0= -.11815231E+04  d E =-.118152E+04
  24 F= -.11816451E+04 E0= -.11816451E+04  d E =-.118165E+04
  25 F= -.11816382E+04 E0= -.11816382E+04  d E =-.118164E+04
  26 F= -.11816087E+04 E0= -.11816087E+04  d E =-.118161E+04
  27 F= -.11816563E+04 E0= -.11816563E+04  d E =-.118166E+04
  28 F= -.11816456E+04 E0= -.11816456E+04  d E =-.118165E+04
  29 F= -.11816382E+04 E0= -.11816382E+04  d E =-.118164E+04
  30 F= -.11816065E+04 E0= -.11816065E+04  d E =-.118161E+04
  31 F= -.11816595E+04 E0= -.11816595E+04  d E =-.118166E+04
  32 F= -.11816148E+04 E0= -.11816148E+04  d E =-.118161E+04
  33 F= -.11816677E+04 E0= -.11816677E+04  d E =-.118167E+04
  34 F= -.11816602E+04 E0= -.11816602E+04  d E =-.118166E+04
  35 F= -.11816546E+04 E0= -.11816546E+04  d E =-.118165E+04
  36 F= -.11815682E+04 E0= -.11815682E+04  d E =-.118157E+04
  37 F= -.11816628E+04 E0= -.11816628E+04  d E =-.118166E+04
  38 F= -.11815895E+04 E0= -.11815895E+04  d E =-.118159E+04
  39 F= -.11816752E+04 E0= -.11816752E+04  d E =-.118168E+04
  40 F= -.11816283E+04 E0= -.11816283E+04  d E =-.118163E+04
  41 F= -.11816852E+04 E0= -.11816852E+04  d E =-.118169E+04
  42 F= -.11816351E+04 E0= -.11816351E+04  d E =-.118164E+04
  43 F= -.11816818E+04 E0= -.11816818E+04  d E =-.118168E+04
  44 F= -.11816598E+04 E0= -.11816598E+04  d E =-.118166E+04
  45 F= -.11816910E+04 E0= -.11816910E+04  d E =-.118169E+04
  46 F= -.11816556E+04 E0= -.11816556E+04  d E =-.118166E+04
  47 F= -.11816879E+04 E0= -.11816879E+04  d E =-.118169E+04
  48 F= -.11816867E+04 E0= -.11816867E+04  d E =-.118169E+04
   1 F= -.11816867E+04 E0= -.11816867E+04  d E =-.697284E-25

       N       E                     dE             d eps       ncg     rms          rms(c)
DAV:   1    -0.118168672644E+04   -0.11817E+04   -0.33482E-04   464   0.906E-02    0.319E-02
DAV:   2    -0.118168671354E+04    0.12902E-04   -0.14357E-04   440   0.426E-02    0.188E-02
DAV:   3    -0.118168670988E+04    0.36611E-05   -0.43756E-05   416   0.208E-02    0.100E-02
DAV:   4    -0.118168670740E+04    0.24781E-05   -0.27506E-05   416   0.212E-02
   1 F= -.11816867E+04 E0= -.11816867E+04  d E =-.697284E-25

  free  energy   TOTEN  =     -1181.68670740 eV
  energy  without entropy=    -1181.68670740  energy(sigma->0) =    -1181.68670740
```

At this charge every ion could keep its nominal one. It started from the perfect crystal's positions, slightly shaken. In 50 steps F fell by 1.81 eV, E0 ended at −1181.6867 eV, and the largest force ended at 0.316 eV/Å. Its electrons are even in number, and this run had no unpaired spins. The relaxation and the second sampling of k took 60 min of wall time on 16 CPU cores.

Its atoms are H 1 to 4, N 5 to 28, O 29 to 103, F 104, Na 105 to 116 and Hg 117 to 124. These are the relaxed atoms nearest to the defect, and any others that moved far.

| Atom | From the defect (Å) | Offset x, y, z (Å) | Moved (Å) |
|---|---|---|---|
| F104 (the defect's) | 0.00 | 0.00 0.00 0.00 | 0.45 |
| H1 | 1.10 | −0.70 0.18 0.84 | 0.59 |
| O57 | 2.35 | −1.33 0.48 1.88 | 0.20 |
| Na115 | 2.37 | 1.92 1.28 0.57 | 0.11 |
| Hg122 | 2.50 | 0.91 −2.30 0.35 | 0.14 |
| Hg119 | 2.59 | −0.81 −0.27 −2.44 | 0.17 |
| O76 | 2.72 | 1.53 −0.82 2.10 | 0.38 |
| O52 | 2.83 | −2.46 −1.02 −0.96 | 0.31 |
| O79 | 2.89 | 1.97 −1.34 −1.64 | 0.55 |
| O87 | 3.00 | −0.11 2.01 −2.22 | 0.15 |
| N12 | 3.10 | −1.64 −0.56 2.57 | 0.12 |
| O32 | 3.15 | −1.71 −1.69 2.04 | 0.20 |
| O91 | 3.19 | 2.00 1.86 −1.65 | 0.10 |
| O39 | 3.23 | −0.31 −2.72 −1.72 | 0.33 |
| O65 | 5.07 | 3.22 −2.46 −3.06 | 0.51 |

VASP's levels round the last filled one were these, in eV.

```
 k-point     1 :       0.2300    0.2700   -0.2500
  band No.  band energies     occupation
    375      -0.6249      2.00000
    376      -0.5326      2.00000
    377      -0.5196      2.00000
    378      -0.4928      2.00000
    379      -0.4714      2.00000
    380      -0.4199      2.00000
    381       2.2530      0.00000
    382       2.4428      0.00000
    383       2.5109      0.00000
    384       2.5948      0.00000
    385       2.6176      0.00000
    386       2.7389      0.00000
```

The mean potential at the atoms differs from the perfect cell's so that +0.026 eV is added to each, and the perfect cell's highest filled level, −0.511 eV, is taken away. The shares are from VASP's projections on the atoms.

| Band | Level (eV) | Filling | Atoms spanned | Largest shares |
|---|---|---|---|---|
| 380 | 0.12 | 1.00 | 5.4 | O41 26%, O102 24%, O78 23% |
| 381 | 2.79 | 0.00 | 9.1 | Hg119 26%, Hg122 17%, O103 4% |

VASP's potentials at the atoms were these, in eV.

```
       1 -40.5481       2 -40.3334       3 -40.3003       4 -40.3139       5 -77.1941
       6 -77.2229       7 -77.1694       8 -77.2836       9 -77.3396      10 -77.3040
      11 -77.4834      12 -78.0595      13 -76.9523      14 -77.1263      15 -77.0759
      16 -77.3928      17 -77.6008      18 -77.5183      19 -76.8114      20 -77.3902
      21 -76.9586      22 -77.1407      23 -77.5515      24 -77.5416      25 -76.9207
      26 -77.2952      27 -76.8612      28 -77.4471      29 -79.2702      30 -79.5817
      31 -78.7578      32 -79.8765      33 -78.9677      34 -78.8992      35 -79.1749
      36 -79.5731      37 -79.0771      38 -78.9973      39 -79.4523      40 -79.0047
      41 -78.6342      42 -79.2226      43 -78.9879      44 -79.4316      45 -80.0911
      46 -79.3753      47 -78.9574      48 -78.7484      49 -79.2680      50 -79.1035
      51 -79.1286      52 -79.3610      53 -79.2391      54 -79.2113      55 -79.3061
      56 -79.1311      57 -80.1961      58 -78.7963      59 -78.9561      60 -79.1825
      61 -78.5729      62 -78.5862      63 -79.1274      64 -79.4836      65 -79.0663
      66 -79.1489      67 -79.0585      68 -79.7006      69 -78.7349      70 -79.3595
      71 -79.1616      72 -78.6680      73 -78.7459      74 -79.5876      75 -79.4165
      76 -79.5915      77 -79.2003      78 -78.7090      79 -79.1946      80 -79.3015
      81 -79.4892      82 -79.1520      83 -79.6961      84 -79.4417      85 -79.1220
      86 -78.7082      87 -79.3028      88 -78.8022      89 -78.9504      90 -78.7881
      91 -79.3153      92 -78.8039      93 -79.3845      94 -78.9365      95 -79.4386
      96 -78.7657      97 -78.6956      98 -79.4208      99 -78.6336     100 -79.2219
     101 -79.1084     102 -78.6298     103 -79.5641     104 -83.6775     105 -51.4398
     106 -51.1087     107 -51.4316     108 -51.4359     109 -51.4211     110 -51.3691
     111 -51.3659     112 -51.2187     113 -51.5871     114 -51.3236     115 -51.5023
     116 -51.5200     117 -46.9735     118 -46.9888     119 -47.1725     120 -47.0610
     121 -46.9358     122 -47.2341     123 -46.8544     124 -46.9617
```

The point-charge model gives +0.261 eV for the images. Beyond 5.65 Å the 60 far atoms' potentials differ from the model's by +0.046 V, with a scatter of 0.096 V. So E_corr = 0.261 − (+1)(0.046) = +0.215 eV.

E_defect − E_perfect = −1181.6867 − (−1182.8852) = 1.198 eV.

With the second sampling of k the same atoms gave this.

```
   1 F= -.11817241E+04 E0= -.11817241E+04  d E =-.232901E-17
```

There the difference is −1181.7241 − (−1182.9206) = 1.197 eV. The error bar is √(0.002² + 0.096² + 0.010²), which is rounded to 0.10 eV.

Against the pure elements, with E_F = 0, E_f = 1.198 + (0.215) + (−5.676) − (−2.857) + (+1)(−1.424) = −2.83 ± 0.10 eV. It becomes −2.83 + (0.01) − (−1.85) = −0.97 eV when O-rich and −2.83 + (−0.47) − (−2.13) = −1.17 eV when O-poor.

##### Charge 0

VASP printed this energy after each step of the relaxation, in eV, and then these last iterations.

```
   1 F= -.11786524E+04 E0= -.11786524E+04  d E =-.197604E-05  mag=     1.0000
   1 F= -.11766479E+04 E0= -.11766479E+04  d E =-.117665E+04  mag=     1.0000
   2 F= -.11792696E+04 E0= -.11792696E+04  d E =-.117927E+04  mag=     1.0000
   3 F= -.11790365E+04 E0= -.11790365E+04  d E =-.117904E+04  mag=     1.0000
   4 F= -.11795913E+04 E0= -.11795913E+04  d E =-.117959E+04  mag=     1.0000
   5 F= -.11789083E+04 E0= -.11789083E+04  d E =-.117891E+04  mag=     1.0000
   6 F= -.11796968E+04 E0= -.11796968E+04  d E =-.117970E+04  mag=     1.0000
   7 F= -.11793452E+04 E0= -.11793452E+04  d E =-.117935E+04  mag=     1.0000
   8 F= -.11797475E+04 E0= -.11797475E+04  d E =-.117975E+04  mag=     1.0000
   9 F= -.11795481E+04 E0= -.11795481E+04  d E =-.117955E+04  mag=     1.0000
  10 F= -.11798150E+04 E0= -.11798150E+04  d E =-.117982E+04  mag=     1.0000
  11 F= -.11797845E+04 E0= -.11797845E+04  d E =-.117978E+04  mag=     1.0000
  12 F= -.11798793E+04 E0= -.11798793E+04  d E =-.117988E+04  mag=     1.0000
  13 F= -.11798312E+04 E0= -.11798312E+04  d E =-.117983E+04  mag=     1.0000
  14 F= -.11799130E+04 E0= -.11799130E+04  d E =-.117991E+04  mag=     1.0000
  15 F= -.11798246E+04 E0= -.11798246E+04  d E =-.117982E+04  mag=     1.0000
  16 F= -.11799274E+04 E0= -.11799274E+04  d E =-.117993E+04  mag=     1.0000
  17 F= -.11799220E+04 E0= -.11799220E+04  d E =-.117992E+04  mag=     1.0000
  18 F= -.11798871E+04 E0= -.11798871E+04  d E =-.117989E+04  mag=     1.0000
  19 F= -.11799504E+04 E0= -.11799504E+04  d E =-.117995E+04  mag=     1.0000
  20 F= -.11798925E+04 E0= -.11798925E+04  d E =-.117989E+04  mag=     1.0000
  21 F= -.11799681E+04 E0= -.11799681E+04  d E =-.117997E+04  mag=     1.0000
  22 F= -.11799219E+04 E0= -.11799219E+04  d E =-.117992E+04  mag=     1.0000
  23 F= -.11799869E+04 E0= -.11799869E+04  d E =-.117999E+04  mag=     1.0000
  24 F= -.11799882E+04 E0= -.11799882E+04  d E =-.117999E+04  mag=     1.0000
  25 F= -.11799724E+04 E0= -.11799724E+04  d E =-.117997E+04  mag=     1.0000
  26 F= -.11799462E+04 E0= -.11799462E+04  d E =-.117995E+04  mag=     1.0000
  27 F= -.11799968E+04 E0= -.11799968E+04  d E =-.118000E+04  mag=     1.0000
  28 F= -.11799047E+04 E0= -.11799047E+04  d E =-.117990E+04  mag=     1.0000
  29 F= -.11800055E+04 E0= -.11800055E+04  d E =-.118001E+04  mag=     1.0000
  30 F= -.11799858E+04 E0= -.11799858E+04  d E =-.117999E+04  mag=     1.0000
  31 F= -.11799690E+04 E0= -.11799690E+04  d E =-.117997E+04  mag=     1.0000
  32 F= -.11798877E+04 E0= -.11798877E+04  d E =-.117989E+04  mag=     1.0000
  33 F= -.11799980E+04 E0= -.11799980E+04  d E =-.118000E+04  mag=     1.0000
  34 F= -.11799507E+04 E0= -.11799507E+04  d E =-.117995E+04  mag=     1.0000
  35 F= -.11800139E+04 E0= -.11800139E+04  d E =-.118001E+04  mag=     1.0000
  36 F= -.11799777E+04 E0= -.11799777E+04  d E =-.117998E+04  mag=     1.0000
  37 F= -.11800221E+04 E0= -.11800221E+04  d E =-.118002E+04  mag=     1.0000
  38 F= -.11799887E+04 E0= -.11799887E+04  d E =-.117999E+04  mag=     1.0000
  39 F= -.11800150E+04 E0= -.11800150E+04  d E =-.118002E+04  mag=     1.0000
  40 F= -.11800085E+04 E0= -.11800085E+04  d E =-.118001E+04  mag=     1.0000
  41 F= -.11799990E+04 E0= -.11799990E+04  d E =-.118000E+04  mag=     1.0000
  42 F= -.11799357E+04 E0= -.11799357E+04  d E =-.117994E+04  mag=     1.0000
  43 F= -.11800177E+04 E0= -.11800177E+04  d E =-.118002E+04  mag=     1.0000
  44 F= -.11799710E+04 E0= -.11799710E+04  d E =-.117997E+04  mag=     1.0000
   1 F= -.11800188E+04 E0= -.11800188E+04  d E =-.294607E-27  mag=     1.0000

       N       E                     dE             d eps       ncg     rms          rms(c)
DAV:   1    -0.118001880601E+04   -0.11800E+04   -0.31820E-04   912   0.331E-02    0.108E-02
DAV:   2    -0.118001881964E+04   -0.13626E-04   -0.82950E-05   880   0.213E-02    0.967E-03
DAV:   3    -0.118001882158E+04   -0.19414E-05   -0.31764E-05   864   0.138E-02
   1 F= -.11800188E+04 E0= -.11800188E+04  d E =-.294607E-27  mag=     1.0000

  free  energy   TOTEN  =     -1180.01882158 eV
  energy  without entropy=    -1180.01882158  energy(sigma->0) =    -1180.01882158
```

It has 1 electron more than the nominal charges would give. It started from PET-MAD's structure, with the bonds round one or two ions bent to hold the extra charge, slightly shaken. In 46 steps F fell by 1.37 eV, E0 ended at −1180.0188 eV, and the largest force ended at 0.210 eV/Å. The cell's moment is 1.00 μB. The relaxation and the second sampling of k took 158 min of wall time on 16 CPU cores.

Its atoms are H 1 to 4, N 5 to 28, O 29 to 103, F 104, Na 105 to 116 and Hg 117 to 124. These are the relaxed atoms nearest to the defect, and any others that moved far or hold much spin, with the moments that VASP found in their spheres.

| Atom | From the defect (Å) | Offset x, y, z (Å) | Moved (Å) | Moment (μB) |
|---|---|---|---|---|
| F104 (the defect's) | 0.00 | 0.00 0.00 0.00 | 0.94 | 0.02 |
| H1 | 1.00 | −0.62 −0.10 0.78 | 0.74 | 0.00 |
| Na115 | 2.26 | 2.04 0.79 0.55 | 0.18 | 0.00 |
| O57 | 2.41 | −1.39 0.00 1.97 | 0.27 | 0.00 |
| Hg119 | 2.60 | −0.59 −0.88 −2.38 | 0.08 | 0.01 |
| O87 | 2.81 | −0.05 1.51 −2.37 | 0.23 | 0.00 |
| O52 | 2.90 | −2.30 −1.49 −0.95 | 0.42 | 0.01 |
| Hg122 | 2.92 | 0.68 −2.83 0.33 | 0.23 | 0.45 |
| O91 | 2.99 | 2.04 1.36 −1.71 | 0.11 | 0.00 |
| O76 | 3.02 | 1.69 −1.02 2.28 | 0.08 | 0.03 |
| O93 | 3.18 | 0.87 1.78 2.49 | 0.08 | 0.00 |
| N9 | 3.19 | −3.07 −0.46 −0.76 | 0.21 | 0.00 |
| O54 | 3.20 | −2.83 0.59 −1.37 | 0.18 | 0.00 |
| O79 | 3.26 | 2.06 −1.82 −1.75 | 0.48 | 0.04 |
| O30 | 5.40 | 0.63 −5.31 0.78 | 0.38 | 0.05 |
| O65 | 5.44 | 3.19 −3.06 −3.17 | 0.54 | 0.01 |

VASP's levels round the last filled one were these, in eV.

```
 spin component 1
 k-point     1 :       0.2300    0.2700   -0.2500
  band No.  band energies     occupation
    376      -0.5927      1.00000
    377      -0.5664      1.00000
    378      -0.5309      1.00000
    379      -0.5160      1.00000
    380      -0.4657      1.00000
    381       1.0166      1.00000
    382       2.2893      0.00000
    383       2.4181      0.00000
    384       2.5294      0.00000
    385       2.6276      0.00000
    386       2.7496      0.00000
    387       2.9310      0.00000
 spin component 2
 k-point     1 :       0.2300    0.2700   -0.2500
  band No.  band energies     occupation
    375      -0.6055      1.00000
    376      -0.5879      1.00000
    377      -0.5655      1.00000
    378      -0.5251      1.00000
    379      -0.5145      1.00000
    380      -0.3924      1.00000
    381       1.7665      0.00000
    382       2.3549      0.00000
    383       2.4216      0.00000
    384       2.5313      0.00000
    385       2.6398      0.00000
    386       2.7895      0.00000
```

The mean potential at the atoms differs from the perfect cell's so that +0.013 eV is added to each, and the perfect cell's highest filled level, −0.511 eV, is taken away. The shares are from VASP's projections on the atoms.

| Spin | Band | Level (eV) | Filling | Atoms spanned | Largest shares |
|---|---|---|---|---|---|
| up | 381 | 1.54 | 1.00 | 3 | Hg122 56%, O30 7%, O79 6% |
| up | 382 | 2.81 | 0.00 | 5.7 | Hg119 39%, O103 6%, O52 6% |
| down | 380 | 0.13 | 1.00 | 3.6 | O79 32%, O40 32%, O65 28% |
| down | 381 | 2.29 | 0.00 | 3.7 | Hg122 50%, Hg119 8%, O30 5% |
| down | 382 | 2.88 | 0.00 | 8.4 | Hg119 31%, Hg122 8%, N20 6% |

E_defect − E_perfect = −1180.0188 − (−1182.8852) = 2.866 eV.

With the second sampling of k the same atoms gave this.

```
   1 F= -.11800586E+04 E0= -.11800586E+04  d E =-.238315E-12  mag=     1.0000
```

There the difference is −1180.0586 − (−1182.9206) = 2.862 eV. The error bar is √(0.004² + 0.009²), which is rounded to 0.01 eV.

Against the pure elements, with E_F = 0, E_f = 2.866 + (−5.676) − (−2.857) = 0.05 ± 0.01 eV. It becomes 0.05 + (0.01) − (−1.85) = 1.91 eV when O-rich and 0.05 + (−0.47) − (−2.13) = 1.71 eV when O-poor.

##### Charge −1

VASP printed this energy after each step of the relaxation, in eV, and then these last iterations.

```
   1 F= -.11779791E+04 E0= -.11779791E+04  d E =-.324005E-06
   1 F= -.11784022E+04 E0= -.11784022E+04  d E =-.117840E+04
   2 F= -.11786558E+04 E0= -.11786558E+04  d E =-.117866E+04
   3 F= -.11788078E+04 E0= -.11788078E+04  d E =-.117881E+04
   4 F= -.11781685E+04 E0= -.11781685E+04  d E =-.117817E+04
   5 F= -.11790752E+04 E0= -.11790752E+04  d E =-.117908E+04
   6 F= -.11790887E+04 E0= -.11790887E+04  d E =-.117909E+04
   7 F= -.11787952E+04 E0= -.11787952E+04  d E =-.117880E+04
   8 F= -.11793355E+04 E0= -.11793355E+04  d E =-.117934E+04
   9 F= -.11791480E+04 E0= -.11791480E+04  d E =-.117915E+04
  10 F= -.11794616E+04 E0= -.11794616E+04  d E =-.117946E+04
  11 F= -.11795706E+04 E0= -.11795706E+04  d E =-.117957E+04
  12 F= -.11792862E+04 E0= -.11792862E+04  d E =-.117929E+04
  13 F= -.11796271E+04 E0= -.11796271E+04  d E =-.117963E+04
  14 F= -.11793510E+04 E0= -.11793510E+04  d E =-.117935E+04
  15 F= -.11796787E+04 E0= -.11796787E+04  d E =-.117968E+04
  16 F= -.11796132E+04 E0= -.11796132E+04  d E =-.117961E+04
  17 F= -.11797212E+04 E0= -.11797212E+04  d E =-.117972E+04
  18 F= -.11797018E+04 E0= -.11797018E+04  d E =-.117970E+04
  19 F= -.11796388E+04 E0= -.11796388E+04  d E =-.117964E+04
  20 F= -.11797402E+04 E0= -.11797402E+04  d E =-.117974E+04
  21 F= -.11797380E+04 E0= -.11797380E+04  d E =-.117974E+04
  22 F= -.11796976E+04 E0= -.11796976E+04  d E =-.117970E+04
  23 F= -.11797607E+04 E0= -.11797607E+04  d E =-.117976E+04
  24 F= -.11797491E+04 E0= -.11797491E+04  d E =-.117975E+04
  25 F= -.11797214E+04 E0= -.11797214E+04  d E =-.117972E+04
  26 F= -.11797719E+04 E0= -.11797719E+04  d E =-.117977E+04
  27 F= -.11797333E+04 E0= -.11797333E+04  d E =-.117973E+04
  28 F= -.11797835E+04 E0= -.11797835E+04  d E =-.117978E+04
  29 F= -.11797724E+04 E0= -.11797724E+04  d E =-.117977E+04
  30 F= -.11797711E+04 E0= -.11797711E+04  d E =-.117977E+04
  31 F= -.11797165E+04 E0= -.11797165E+04  d E =-.117972E+04
  32 F= -.11797911E+04 E0= -.11797911E+04  d E =-.117979E+04
  33 F= -.11797281E+04 E0= -.11797281E+04  d E =-.117973E+04
  34 F= -.11798025E+04 E0= -.11798025E+04  d E =-.117980E+04
  35 F= -.11797938E+04 E0= -.11797938E+04  d E =-.117979E+04
  36 F= -.11797906E+04 E0= -.11797906E+04  d E =-.117979E+04
  37 F= -.11797764E+04 E0= -.11797764E+04  d E =-.117978E+04
  38 F= -.11797602E+04 E0= -.11797602E+04  d E =-.117976E+04
  39 F= -.11797196E+04 E0= -.11797196E+04  d E =-.117972E+04
  40 F= -.11797975E+04 E0= -.11797975E+04  d E =-.117980E+04
  41 F= -.11798029E+04 E0= -.11798029E+04  d E =-.117980E+04
   1 F= -.11798030E+04 E0= -.11798030E+04  d E =-.752885E-25

       N       E                     dE             d eps       ncg     rms          rms(c)
DAV:   1    -0.117980295788E+04   -0.11798E+04   -0.19138E-04   456   0.880E-02    0.209E-02
DAV:   2    -0.117980295709E+04    0.79405E-06   -0.10296E-04   448   0.328E-02    0.146E-02
DAV:   3    -0.117980295376E+04    0.33323E-05   -0.20951E-05   432   0.155E-02    0.830E-03
DAV:   4    -0.117980295130E+04    0.24561E-05   -0.14568E-05   432   0.201E-02
   1 F= -.11798030E+04 E0= -.11798030E+04  d E =-.752885E-25

  free  energy   TOTEN  =     -1179.80295130 eV
  energy  without entropy=    -1179.80295130  energy(sigma->0) =    -1179.80295130
```

It has 2 electrons more than the nominal charges would give. It started from the neutral state's atoms. In 43 steps F fell by 1.82 eV, E0 ended at −1179.8030 eV, and the largest force ended at 0.403 eV/Å. Its electrons are even in number, and this run had no unpaired spins. The relaxation and the second sampling of k took 69 min of wall time on 16 CPU cores.

Its atoms are H 1 to 4, N 5 to 28, O 29 to 103, F 104, Na 105 to 116 and Hg 117 to 124. These are the relaxed atoms nearest to the defect, and any others that moved far.

| Atom | From the defect (Å) | Offset x, y, z (Å) | Moved (Å) |
|---|---|---|---|
| F104 (the defect's) | 0.00 | 0.00 0.00 0.00 | 1.76 |
| H1 | 0.98 | −0.46 −0.35 0.80 | 1.30 |
| Na115 | 2.27 | 2.23 0.22 0.31 | 0.22 |
| O57 | 2.44 | −1.03 −0.66 2.11 | 0.68 |
| O87 | 2.80 | 0.13 0.60 −2.73 | 0.43 |
| Hg119 | 2.85 | −0.16 −1.86 −2.16 | 0.59 |
| O68 | 2.91 | 1.28 2.53 0.63 | 0.28 |
| O93 | 2.91 | 1.20 1.22 2.35 | 0.26 |
| O54 | 2.98 | −2.59 −0.18 −1.46 | 0.22 |
| O91 | 3.00 | 2.19 0.52 −1.98 | 0.31 |
| O76 | 3.18 | 1.96 −1.59 1.93 | 0.21 |
| N28 | 3.19 | 1.31 0.99 −2.74 | 0.26 |
| N23 | 3.20 | 1.03 2.37 1.88 | 0.22 |
| N9 | 3.37 | −3.01 −1.21 −0.89 | 0.18 |
| N12 | 3.37 | −1.29 −1.87 2.50 | 0.31 |
| Hg122 | 3.41 | 1.25 −3.15 −0.37 | 0.47 |
| O63 | 3.41 | −1.33 2.98 −0.98 | 0.38 |
| O45 | 4.49 | −1.44 −2.05 3.73 | 0.49 |
| O64 | 4.74 | 2.95 −3.46 1.34 | 0.32 |
| O79 | 4.76 | 3.03 −2.54 −2.65 | 0.50 |
| Na114 | 5.24 | 4.24 1.65 −2.61 | 0.31 |
| O39 | 5.30 | 0.03 −4.68 −2.49 | 0.55 |
| N7 | 5.70 | 3.39 −3.75 −2.64 | 0.30 |
| O40 | 5.77 | 3.34 −4.44 −1.56 | 0.31 |

These pairs are much closer than any of their kind in the perfect crystal: Hg–Hg at 2.61 Å.

VASP's levels round the last filled one were these, in eV.

```
 k-point     1 :       0.2300    0.2700   -0.2500
  band No.  band energies     occupation
    376      -0.5942      2.00000
    377      -0.5770      2.00000
    378      -0.4329      2.00000
    379      -0.3989      2.00000
    380      -0.3649      2.00000
    381      -0.0675      2.00000
    382       2.4593      0.00000
    383       2.5049      0.00000
    384       2.6521      0.00000
    385       2.7140      0.00000
    386       2.7967      0.00000
    387       2.9164      0.00000
```

The mean potential at the atoms differs from the perfect cell's so that −0.001 eV is added to each, and the perfect cell's highest filled level, −0.511 eV, is taken away. The shares are from VASP's projections on the atoms.

| Band | Level (eV) | Filling | Atoms spanned | Largest shares |
|---|---|---|---|---|
| 379 | 0.11 | 1.00 | 5.5 | O97 28%, O72 23%, O88 22% |
| 380 | 0.14 | 1.00 | 9.8 | O54 16%, O35 16%, O79 12% |
| 381 | 0.44 | 1.00 | 9.5 | Hg122 18%, Hg119 16%, O52 15% |
| 382 | 2.97 | 0.00 | 11.6 | Hg123 25%, Hg118 6%, O61 6% |

VASP's potentials at the atoms were these, in eV.

```
       1 -40.6333       2 -40.1898       3 -40.5281       4 -40.4188       5 -77.3393
       6 -77.4722       7 -76.7209       8 -77.3919       9 -76.7785      10 -77.4951
      11 -77.0935      12 -77.6748      13 -77.0706      14 -77.1147      15 -77.1865
      16 -77.3513      17 -77.4632      18 -77.0891      19 -76.9826      20 -77.0568
      21 -77.1477      22 -77.4111      23 -77.6984      24 -77.9076      25 -77.0640
      26 -77.4726      27 -76.8340      28 -77.5227      29 -79.4414      30 -79.0132
      31 -78.8968      32 -79.4870      33 -78.9651      34 -79.0127      35 -78.5182
      36 -79.4417      37 -79.3126      38 -79.1435      39 -78.9245      40 -78.6450
      41 -78.8121      42 -79.3140      43 -79.1474      44 -79.0712      45 -79.4958
      46 -78.9575      47 -78.9461      48 -78.8320      49 -79.1565      50 -79.1743
      51 -79.3047      52 -78.5949      53 -79.1721      54 -78.5657      55 -78.8728
      56 -79.2801      57 -79.8197      58 -78.9102      59 -79.0359      60 -79.1123
      61 -78.6365      62 -78.5242      63 -79.1998      64 -79.4480      65 -78.4939
      66 -79.3920      67 -79.3014      68 -79.8569      69 -78.8607      70 -79.7230
      71 -79.2899      72 -78.6605      73 -78.9436      74 -79.7009      75 -78.9005
      76 -79.2257      77 -79.2789      78 -78.8833      79 -78.5592      80 -78.9795
      81 -79.2687      82 -79.3592      83 -80.1169      84 -79.5802      85 -79.3118
      86 -78.8253      87 -79.4271      88 -78.5980      89 -79.2057      90 -78.9732
      91 -79.3305      92 -78.9650      93 -79.4766      94 -79.1576      95 -79.7902
      96 -78.8701      97 -78.6564      98 -79.6214      99 -78.5245     100 -78.9353
     101 -79.2491     102 -78.7830     103 -78.8712     104 -83.1969     105 -51.6224
     106 -51.4115     107 -51.5937     108 -51.2545     109 -51.3705     110 -51.6030
     111 -51.4921     112 -51.1921     113 -51.5427     114 -51.2425     115 -51.5848
     116 -51.5178     117 -46.8747     118 -47.1295     119 -46.6510     120 -47.0228
     121 -47.0800     122 -46.6779     123 -47.0599     124 -47.2398
```

The point-charge model gives +0.261 eV for the images. Beyond 5.65 Å the 66 far atoms' potentials differ from the model's by −0.101 V, with a scatter of 0.203 V. So E_corr = 0.261 − (−1)(−0.101) = +0.160 eV.

E_defect − E_perfect = −1179.8030 − (−1182.8852) = 3.082 eV.

With the second sampling of k the same atoms gave this.

```
   1 F= -.11798430E+04 E0= -.11798430E+04  d E =-.151484E-23
```

There the difference is −1179.8430 − (−1182.9206) = 3.078 eV. The error bar is √(0.005² + 0.203² + 0.006²), which is rounded to 0.21 eV.

Against the pure elements, with E_F = 0, E_f = 3.082 + (0.160) + (−5.676) − (−2.857) + (−1)(−1.424) = 1.85 ± 0.21 eV. It becomes 1.85 + (0.01) − (−1.85) = 3.71 eV when O-rich and 1.85 + (−0.47) − (−2.13) = 3.51 eV when O-poor.

##### Its transition levels

Its lowest states cross where E_F = (1.85 − (−2.83))/2 = 2.34 eV, from +1 to −1.

#### The Ag-on-Hg substitute, on site Hg1

##### Charge +1

VASP printed this energy after each step of the relaxation, in eV, and then these last iterations.

```
   1 F= -.11536190E+04 E0= -.11536144E+04  d E =-.919416E-02
   1 F= -.11517329E+04 E0= -.11517329E+04  d E =-.115173E+04
   2 F= -.11536310E+04 E0= -.11536279E+04  d E =-.115363E+04
   3 F= -.11531778E+04 E0= -.11531778E+04  d E =-.115318E+04
   4 F= -.11536972E+04 E0= -.11536966E+04  d E =-.115370E+04
   5 F= -.11534833E+04 E0= -.11534833E+04  d E =-.115348E+04
   6 F= -.11536907E+04 E0= -.11536898E+04  d E =-.115369E+04
   7 F= -.11535854E+04 E0= -.11535848E+04  d E =-.115359E+04
   8 F= -.11537680E+04 E0= -.11537674E+04  d E =-.115377E+04
   9 F= -.11535410E+04 E0= -.11535410E+04  d E =-.115354E+04
  10 F= -.11537922E+04 E0= -.11537915E+04  d E =-.115379E+04
  11 F= -.11536710E+04 E0= -.11536709E+04  d E =-.115367E+04
  12 F= -.11537964E+04 E0= -.11537964E+04  d E =-.115380E+04
  13 F= -.11536842E+04 E0= -.11536842E+04  d E =-.115368E+04
  14 F= -.11538236E+04 E0= -.11538236E+04  d E =-.115382E+04
  15 F= -.11536201E+04 E0= -.11536201E+04  d E =-.115362E+04
  16 F= -.11538175E+04 E0= -.11538175E+04  d E =-.115382E+04
  17 F= -.11537338E+04 E0= -.11537338E+04  d E =-.115373E+04
  18 F= -.11538417E+04 E0= -.11538417E+04  d E =-.115384E+04
  19 F= -.11538279E+04 E0= -.11538279E+04  d E =-.115383E+04
  20 F= -.11537809E+04 E0= -.11537809E+04  d E =-.115378E+04
  21 F= -.11538483E+04 E0= -.11538483E+04  d E =-.115385E+04
  22 F= -.11538321E+04 E0= -.11538321E+04  d E =-.115383E+04
  23 F= -.11538092E+04 E0= -.11538092E+04  d E =-.115381E+04
  24 F= -.11538518E+04 E0= -.11538518E+04  d E =-.115385E+04
  25 F= -.11538289E+04 E0= -.11538289E+04  d E =-.115383E+04
  26 F= -.11538552E+04 E0= -.11538552E+04  d E =-.115386E+04
  27 F= -.11538316E+04 E0= -.11538316E+04  d E =-.115383E+04
  28 F= -.11538351E+04 E0= -.11538351E+04  d E =-.115384E+04
  29 F= -.11538564E+04 E0= -.11538564E+04  d E =-.115386E+04
  30 F= -.11538314E+04 E0= -.11538314E+04  d E =-.115383E+04
  31 F= -.11538584E+04 E0= -.11538584E+04  d E =-.115386E+04
  32 F= -.11538403E+04 E0= -.11538403E+04  d E =-.115384E+04
  33 F= -.11538334E+04 E0= -.11538334E+04  d E =-.115383E+04
   1 F= -.11538342E+04 E0= -.11538342E+04  d E =-.137601E-05
   1 F= -.11538595E+04 E0= -.11538595E+04  d E =-.344639E-06

       N       E                     dE             d eps       ncg     rms          rms(c)
DAV:   1    -0.115385946265E+04   -0.11539E+04   -0.90992E-04   440   0.557E-02    0.787E-02
DAV:   2    -0.115385947742E+04   -0.14775E-04   -0.19487E-04   440   0.337E-02    0.698E-02
DAV:   3    -0.115385948129E+04   -0.38681E-05   -0.74741E-05   416   0.204E-02
   1 F= -.11538595E+04 E0= -.11538595E+04  d E =-.344639E-06

  free  energy   TOTEN  =     -1153.85948129 eV
  energy  without entropy=    -1153.85948095  energy(sigma->0) =    -1153.85948112
```

It has 2 holes more than the nominal charges would give. It started from the neutral state's atoms. In 36 steps F fell by 0.24 eV, E0 ended at −1153.8595 eV, and the largest force ended at 0.169 eV/Å. Its electrons are even in number, and this run had no unpaired spins. The relaxation and the second sampling of k took 120 min of wall time on 16 CPU cores.

Its atoms are H 1 to 4, N 5 to 28, O 29 to 104, Na 105 to 116, Ag 117 and Hg 118 to 124. These are the relaxed atoms nearest to the defect, and any others that moved far.

| Atom | From the defect (Å) | Offset x, y, z (Å) | Moved (Å) |
|---|---|---|---|
| Ag117 (the defect's) | 0.00 | 0.00 0.00 0.00 | 0.21 |
| O74 | 2.07 | 1.39 −0.47 1.46 | 0.06 |
| O69 | 2.07 | 1.55 −0.52 −1.27 | 0.39 |
| O62 | 2.08 | −1.07 0.13 −1.78 | 0.24 |
| O42 | 2.10 | −1.62 0.29 1.31 | 0.48 |
| H4 | 2.51 | −0.38 0.39 −2.45 | 0.21 |
| O44 | 2.62 | −0.62 −2.53 −0.30 | 0.03 |
| O71 | 2.73 | −0.85 2.58 −0.24 | 0.08 |
| O96 | 2.81 | 2.02 1.62 −1.10 | 0.27 |
| N25 | 2.85 | 2.30 0.53 −1.59 | 0.20 |
| N8 | 2.92 | −1.32 0.81 2.48 | 0.35 |
| N28 | 2.98 | 1.09 −1.22 2.49 | 0.05 |
| O77 | 3.03 | −0.30 1.50 2.61 | 0.21 |
| O87 | 3.12 | −0.09 −1.49 2.74 | 0.04 |
| O63 | 4.03 | −2.13 0.55 3.38 | 0.52 |

VASP's levels round the last filled one were these, in eV.

```
 k-point     1 :       0.2300    0.2700   -0.2500
  band No.  band energies     occupation
    374      -0.5265      2.00000
    375      -0.4789      2.00000
    376      -0.4617      2.00000
    377      -0.4382      2.00000
    378      -0.3940      2.00000
    379      -0.3599      2.00000
    380      -0.2267      0.00000
    381       2.5062      0.00000
    382       2.5789      0.00000
    383       2.6720      0.00000
    384       2.7515      0.00000
    385       2.8034      0.00000
```

The mean potential at the atoms differs from the perfect cell's so that −0.003 eV is added to each, and the perfect cell's highest filled level, −0.511 eV, is taken away. The shares are from VASP's projections on the atoms.

| Band | Level (eV) | Filling | Atoms spanned | Largest shares |
|---|---|---|---|---|
| 378 | 0.11 | 1.00 | 6.8 | O48 22%, O31 22%, O58 18% |
| 379 | 0.15 | 1.00 | 7 | O97 22%, O88 20%, O72 19% |
| 380 | 0.28 | 0.00 | 5.1 | Ag117 38%, O69 12%, O62 11% |

VASP's potentials at the atoms were these, in eV.

```
       1 -40.2174       2 -40.2014       3 -40.3061       4 -40.7179       5 -77.1885
       6 -77.1563       7 -76.8145       8 -77.9307       9 -76.9195      10 -77.3361
      11 -77.3963      12 -77.3682      13 -76.8303      14 -77.2556      15 -76.9933
      16 -77.1985      17 -77.1251      18 -77.3410      19 -76.9131      20 -77.2180
      21 -76.8975      22 -77.1075      23 -77.6145      24 -77.5230      25 -78.0136
      26 -77.0321      27 -76.7807      28 -77.8574      29 -79.3351      30 -79.5214
      31 -78.6494      32 -79.1794      33 -79.1044      34 -78.8410      35 -78.7271
      36 -79.3335      37 -79.0198      38 -79.0053      39 -79.1601      40 -78.7406
      41 -78.7502      42 -80.2863      43 -79.0105      44 -79.2721      45 -79.5141
      46 -79.2993      47 -79.0983      48 -78.6326      49 -79.0630      50 -78.8615
      51 -79.1630      52 -78.7504      53 -79.0174      54 -78.7591      55 -79.2088
      56 -79.1705      57 -79.2623      58 -78.6834      59 -78.9048      60 -79.4248
      61 -78.6068      62 -79.1318      63 -79.9157      64 -79.0702      65 -78.6385
      66 -79.1074      67 -79.0073      68 -79.7681      69 -80.4819      70 -79.3457
      71 -78.8336      72 -78.5853      73 -78.6965      74 -80.3213      75 -79.1951
      76 -78.9246      77 -79.8759      78 -78.8538      79 -78.6571      80 -79.1564
      81 -78.9514      82 -79.0721      83 -79.7065      84 -79.5136      85 -78.8527
      86 -79.9833      87 -79.6923      88 -78.6814      89 -78.9044      90 -78.7053
      91 -79.8074      92 -78.7555      93 -79.4317      94 -78.8910      95 -79.4211
      96 -79.9198      97 -78.5861      98 -79.1902      99 -78.4750     100 -78.4764
     101 -79.0631     102 -79.1070     103 -78.7432     104 -79.2707     105 -51.3430
     106 -51.1994     107 -51.5761     108 -51.2436     109 -51.2919     110 -51.3172
     111 -51.4162     112 -51.0782     113 -51.3119     114 -51.2213     115 -51.4207
     116 -51.6008     117 -84.5204     118 -46.7702     119 -47.1135     120 -46.8892
     121 -47.1328     122 -46.8459     123 -46.8241     124 -46.9280
```

The point-charge model gives +0.261 eV for the images. Beyond 5.65 Å the 63 far atoms' potentials differ from the model's by −0.031 V, with a scatter of 0.075 V. So E_corr = 0.261 − (+1)(−0.031) = +0.292 eV.

E_defect − E_perfect = −1153.8595 − (−1182.8852) = 29.026 eV.

With the second sampling of k the same atoms gave this.

```
   1 F= -.11538989E+04 E0= -.11538989E+04  d E =-.119834E-05
```

There the difference is −1153.8989 − (−1182.9206) = 29.022 eV. The error bar is √(0.004² + 0.075² + 0.006²), which is rounded to 0.08 eV.

Against the pure elements, with E_F = 0, E_f = 29.026 + (0.292) + (−49.057) − (−21.035) + (+1)(−1.424) = −0.13 ± 0.08 eV. It becomes −0.13 + (−1.10) − (−0.47) = −0.76 eV when O-rich and −0.13 + (−0.55) − (−0.07) = −0.61 eV when O-poor.

##### Charge +1, another start, with two parallel spins

VASP printed this energy after each step of the relaxation, in eV, and then these last iterations.

```
   1 F= -.11536489E+04 E0= -.11536422E+04  d E =-.134784E-01  mag=     2.0000
   1 F= -.11523842E+04 E0= -.11523842E+04  d E =-.115238E+04  mag=     2.0000
   1 F= -.11536722E+04 E0= -.11536658E+04  d E =-.129152E-01  mag=     2.0000
   1 F= -.11534760E+04 E0= -.11534698E+04  d E =-.124059E-01  mag=     2.0000
   1 F= -.11536628E+04 E0= -.11536563E+04  d E =-.130471E-01  mag=     2.0000
   1 F= -.11535836E+04 E0= -.11535770E+04  d E =-.130468E-01  mag=     2.0000
   1 F= -.11536949E+04 E0= -.11536885E+04  d E =-.128717E-01  mag=     2.0000
   1 F= -.11536212E+04 E0= -.11536143E+04  d E =-.136400E-01  mag=     2.0000
   1 F= -.11536721E+04 E0= -.11536653E+04  d E =-.136114E-01  mag=     2.0000
   1 F= -.11537057E+04 E0= -.11536990E+04  d E =-.133507E-01  mag=     2.0000
   1 F= -.11536693E+04 E0= -.11536632E+04  d E =-.123260E-01  mag=     2.0000
   1 F= -.11537115E+04 E0= -.11537048E+04  d E =-.133822E-01  mag=     2.0000
   1 F= -.11536640E+04 E0= -.11536573E+04  d E =-.134185E-01  mag=     2.0000
   1 F= -.11537001E+04 E0= -.11536935E+04  d E =-.132007E-01  mag=     2.0000
   1 F= -.11536828E+04 E0= -.11536764E+04  d E =-.129101E-01  mag=     2.0000
   1 F= -.11536407E+04 E0= -.11536340E+04  d E =-.133601E-01  mag=     2.0000
   1 F= -.11537058E+04 E0= -.11536991E+04  d E =-.135105E-01  mag=     2.0000

       N       E                     dE             d eps       ncg     rms          rms(c)
...
DAV:  13    -0.115370520267E+04   -0.37337E-02   -0.16409E-02  1784   0.308E-01    0.691E-01
DAV:  14    -0.115370552883E+04   -0.32616E-03   -0.68847E-03  1872   0.230E-01    0.555E-01
DAV:  15    -0.115370615097E+04   -0.62214E-03   -0.50232E-03  1576   0.152E-01    0.461E-01
DAV:  16    -0.115370582701E+04    0.32396E-03   -0.19926E-03  1232   0.110E-01    0.290E-01
DAV:  17    -0.115370607563E+04   -0.24862E-03   -0.31212E-03  1072   0.854E-02    0.429E-01
DAV:  18    -0.115370584987E+04    0.22576E-03   -0.21318E-03  1136   0.109E-01
   1 F= -.11537058E+04 E0= -.11536991E+04  d E =-.135105E-01  mag=     2.0000

  free  energy   TOTEN  =     -1153.70584987 eV
  energy  without entropy=    -1153.69233934  energy(sigma->0) =    -1153.69909461
```

It started from the neutral state's atoms. In 17 steps F fell by 0.06 eV, E0 ended at −1153.6991 eV, and the largest force ended at 0.423 eV/Å. The cell's moment was held at 2.00 μB. The relaxation and the second sampling of k took 247 min of wall time on 16 CPU cores.

Its atoms are H 1 to 4, N 5 to 28, O 29 to 104, Na 105 to 116, Ag 117 and Hg 118 to 124. These are the relaxed atoms nearest to the defect, and any others that moved far or hold much spin, with the moments that VASP found in their spheres.

| Atom | From the defect (Å) | Offset x, y, z (Å) | Moved (Å) | Moment (μB) |
|---|---|---|---|---|
| Ag117 (the defect's) | 0.00 | 0.00 0.00 0.00 | 0.15 | 0.46 |
| O74 | 2.19 | 1.50 −0.49 1.52 | 0.04 | 0.12 |
| O62 | 2.19 | −1.06 0.11 −1.92 | 0.11 | 0.12 |
| O69 | 2.21 | 1.66 −0.61 −1.32 | 0.28 | 0.14 |
| O42 | 2.24 | −1.64 0.34 1.49 | 0.27 | 0.09 |
| H4 | 2.58 | −0.34 0.36 −2.53 | 0.13 | 0.00 |
| O44 | 2.63 | −0.54 −2.56 −0.27 | 0.06 | 0.01 |
| O71 | 2.65 | −0.76 2.53 −0.23 | 0.05 | 0.01 |
| O96 | 2.83 | 2.09 1.53 −1.13 | 0.21 | 0.00 |
| N25 | 2.91 | 2.38 0.43 −1.63 | 0.11 | −0.01 |
| N8 | 3.04 | −1.30 0.79 2.64 | 0.19 | 0.00 |
| N28 | 3.05 | 1.20 −1.25 2.51 | 0.04 | 0.00 |
| O77 | 3.13 | −0.25 1.49 2.74 | 0.09 | 0.01 |
| O87 | 3.15 | 0.00 −1.53 2.75 | 0.05 | 0.01 |

VASP's levels round the last filled one were these, in eV.

```
 spin component 1
 k-point     1 :       0.2300    0.2700   -0.2500
  band No.  band energies     occupation
    375      -0.7037      1.00000
    376      -0.6777      1.00000
    377      -0.6574      1.00000
    378      -0.6226      1.00000
    379      -0.6099      1.00000
    380      -0.3489      1.00000
    381       2.5571      0.00000
    382       2.5868      0.00000
    383       2.6102      0.00000
    384       2.9285      0.00000
    385       2.9801      0.00000
    386       3.0311      0.00000
 spin component 2
 k-point     1 :       0.2300    0.2700   -0.2500
  band No.  band energies     occupation
    373      -0.5915      1.00000
    374      -0.5691      1.00000
    375      -0.5603      0.99998
    376      -0.5301      0.97413
    377      -0.5252      0.94500
    378      -0.5063      0.60316
    379      -0.5018      0.47774
    380       0.5806      0.00000
    381       2.5665      0.00000
    382       2.6002      0.00000
    383       2.6226      0.00000
    384       2.9376      0.00000
```

The mean potential at the atoms differs from the perfect cell's so that +0.011 eV is added to each, and the perfect cell's highest filled level, −0.511 eV, is taken away. The shares are from VASP's projections on the atoms.

| Spin | Band | Level (eV) | Filling | Atoms spanned | Largest shares |
|---|---|---|---|---|---|
| up | 380 | 0.17 | 1.00 | 5.9 | Ag117 34%, O69 13%, O74 11% |
| up | 381 | 3.08 | 0.00 | 13.7 | Hg118 22%, Hg124 8%, O100 6% |
| down | 378 | 0.02 | 0.60 | 26.1 | O79 9%, O65 7%, O40 7% |
| down | 379 | 0.02 | 0.48 | 25 | O97 8%, O88 7%, O59 7% |
| down | 380 | 1.10 | 0.00 | 3.4 | Ag117 50%, O69 12%, O74 10% |

The orbital that holds the hole, or part of it, spans 26.1 atoms and lies near the valence band's edge, so the hole has gone to the band. Another start for this charge left no carrier in a band, and that one counts as the defect's own state. Its cell's energy is 0.16 eV lower than this.

##### Charge 0

VASP printed this energy after each step of the relaxation, in eV, and then these last iterations.

```
   1 F= -.11536335E+04 E0= -.11536335E+04  d E =-.817263E-09  mag=     1.0000
   1 F= -.11520078E+04 E0= -.11520078E+04  d E =-.115201E+04  mag=     0.9999
   2 F= -.11538996E+04 E0= -.11538996E+04  d E =-.115390E+04  mag=     1.0000
   3 F= -.11537337E+04 E0= -.11537337E+04  d E =-.115373E+04  mag=     0.9998
   4 F= -.11540254E+04 E0= -.11540254E+04  d E =-.115403E+04  mag=     1.0000
   5 F= -.11539257E+04 E0= -.11539257E+04  d E =-.115393E+04  mag=     1.0000
   6 F= -.11541108E+04 E0= -.11541108E+04  d E =-.115411E+04  mag=     0.9999
   7 F= -.11538118E+04 E0= -.11538118E+04  d E =-.115381E+04  mag=     1.0005
   8 F= -.11541373E+04 E0= -.11541373E+04  d E =-.115414E+04  mag=     1.0000
   9 F= -.11539837E+04 E0= -.11539837E+04  d E =-.115398E+04  mag=     1.0001
  10 F= -.11541521E+04 E0= -.11541521E+04  d E =-.115415E+04  mag=     0.9999
  11 F= -.11540755E+04 E0= -.11540755E+04  d E =-.115408E+04  mag=     1.0000
  12 F= -.11541621E+04 E0= -.11541621E+04  d E =-.115416E+04  mag=     1.0001
  13 F= -.11541185E+04 E0= -.11541185E+04  d E =-.115412E+04  mag=     0.9999
  14 F= -.11541733E+04 E0= -.11541733E+04  d E =-.115417E+04  mag=     1.0000
  15 F= -.11541433E+04 E0= -.11541433E+04  d E =-.115414E+04  mag=     1.0001
  16 F= -.11541655E+04 E0= -.11541655E+04  d E =-.115417E+04  mag=     0.9999
  17 F= -.11541634E+04 E0= -.11541634E+04  d E =-.115416E+04  mag=     1.0001
  18 F= -.11541458E+04 E0= -.11541458E+04  d E =-.115415E+04  mag=     0.9999
  19 F= -.11541203E+04 E0= -.11541203E+04  d E =-.115412E+04  mag=     1.0000
  20 F= -.11541719E+04 E0= -.11541719E+04  d E =-.115417E+04  mag=     1.0000
  21 F= -.11541371E+04 E0= -.11541371E+04  d E =-.115414E+04  mag=     1.0000
   1 F= -.11541719E+04 E0= -.11541719E+04  d E =-.456044E-26  mag=     1.0000

       N       E                     dE             d eps       ncg     rms          rms(c)
...
DAV:   4    -0.115418350255E+04    0.16809E-01   -0.40465E-01  1928   0.167E+00    0.138E+00
DAV:   5    -0.115417512634E+04    0.83762E-02   -0.17955E-01  1872   0.105E+00    0.611E-01
DAV:   6    -0.115417362875E+04    0.14976E-02   -0.22482E-02  1792   0.472E-01    0.348E-01
DAV:   7    -0.115417286442E+04    0.76434E-03   -0.14185E-02  1904   0.294E-01    0.236E-01
DAV:   8    -0.115417210717E+04    0.75725E-03   -0.25495E-03  1784   0.183E-01    0.894E-02
DAV:   9    -0.115417194126E+04    0.16591E-03   -0.22690E-03  1680   0.126E-01
   1 F= -.11541719E+04 E0= -.11541719E+04  d E =-.456044E-26  mag=     1.0000

  free  energy   TOTEN  =     -1154.17194126 eV
  energy  without entropy=    -1154.17194126  energy(sigma->0) =    -1154.17194126
```

It has 1 hole more than the nominal charges would give. It started from PET-MAD's structure, with the bonds round one or two ions bent to hold the extra charge, slightly shaken. In 23 steps F fell by 0.54 eV, E0 ended at −1154.1719 eV, and the largest force ended at 0.241 eV/Å. The cell's moment is 1.00 μB. The relaxation and the second sampling of k took 72 min of wall time on 16 CPU cores.

Its atoms are H 1 to 4, N 5 to 28, O 29 to 104, Na 105 to 116, Ag 117 and Hg 118 to 124. These are the relaxed atoms nearest to the defect, and any others that moved far or hold much spin, with the moments that VASP found in their spheres.

| Atom | From the defect (Å) | Offset x, y, z (Å) | Moved (Å) | Moment (μB) |
|---|---|---|---|---|
| Ag117 (the defect's) | 0.00 | 0.00 0.00 0.00 | 0.13 | 0.45 |
| O62 | 2.19 | −1.04 0.09 −1.92 | 0.11 | 0.11 |
| O74 | 2.19 | 1.51 −0.50 1.51 | 0.02 | 0.11 |
| O42 | 2.23 | −1.62 0.34 1.49 | 0.27 | 0.09 |
| O69 | 2.23 | 1.68 −0.62 −1.33 | 0.28 | 0.14 |
| H4 | 2.59 | −0.32 0.32 −2.55 | 0.11 | 0.00 |
| O44 | 2.64 | −0.53 −2.57 −0.26 | 0.06 | 0.00 |
| O71 | 2.65 | −0.76 2.52 −0.23 | 0.06 | 0.00 |
| O96 | 2.85 | 2.12 1.53 −1.14 | 0.23 | 0.00 |
| N25 | 2.94 | 2.40 0.43 −1.63 | 0.11 | −0.01 |
| N8 | 3.04 | −1.28 0.79 2.64 | 0.19 | 0.00 |
| N28 | 3.05 | 1.21 −1.26 2.50 | 0.03 | 0.00 |
| O77 | 3.13 | −0.24 1.49 2.74 | 0.09 | 0.00 |
| O87 | 3.15 | 0.01 −1.54 2.75 | 0.05 | 0.00 |

VASP's levels round the last filled one were these, in eV.

```
 spin component 1
 k-point     1 :       0.2300    0.2700   -0.2500
  band No.  band energies     occupation
    375      -0.5198      1.00000
    376      -0.5135      1.00000
    377      -0.4764      1.00000
    378      -0.4595      1.00000
    379      -0.4458      1.00000
    380      -0.3668      1.00000
    381       2.5673      0.00000
    382       2.5857      0.00000
    383       2.6144      0.00000
    384       2.9256      0.00000
    385       2.9714      0.00000
    386       3.0191      0.00000
 spin component 2
 k-point     1 :       0.2300    0.2700   -0.2500
  band No.  band energies     occupation
    374      -0.5341      1.00000
    375      -0.5179      1.00000
    376      -0.4977      1.00000
    377      -0.4725      1.00000
    378      -0.4559      1.00000
    379      -0.4341      1.00000
    380       0.5213      0.00000
    381       2.5688      0.00000
    382       2.5896      0.00000
    383       2.6172      0.00000
    384       2.9323      0.00000
    385       2.9794      0.00000
```

The mean potential at the atoms differs from the perfect cell's so that −0.031 eV is added to each, and the perfect cell's highest filled level, −0.511 eV, is taken away. The shares are from VASP's projections on the atoms.

| Spin | Band | Level (eV) | Filling | Atoms spanned | Largest shares |
|---|---|---|---|---|---|
| up | 380 | 0.11 | 1.00 | 8.7 | Ag117 27%, O69 10%, O42 10% |
| up | 381 | 3.05 | 0.00 | 17.2 | Hg118 18%, Hg123 8%, Hg124 8% |
| down | 379 | 0.05 | 1.00 | 5.6 | O59 26%, O34 23%, O50 22% |
| down | 380 | 1.00 | 0.00 | 3.4 | Ag117 50%, O69 12%, O62 9% |

E_defect − E_perfect = −1154.1719 − (−1182.8852) = 28.713 eV.

With the second sampling of k the same atoms gave this.

```
   1 F= -.11542105E+04 E0= -.11542105E+04  d E =-.176949E-17  mag=     1.0000
```

There the difference is −1154.2105 − (−1182.9206) = 28.710 eV. The error bar is √(0.003² + 0.007²), which is rounded to 0.01 eV.

Against the pure elements, with E_F = 0, E_f = 28.713 + (−49.057) − (−21.035) = 0.69 ± 0.01 eV. It becomes 0.69 + (−1.10) − (−0.47) = 0.06 eV when O-rich and 0.69 + (−0.55) − (−0.07) = 0.21 eV when O-poor.

##### Charge −1

VASP printed this energy after each step of the relaxation, in eV, and then these last iterations.

```
   1 F= -.11531062E+04 E0= -.11531062E+04  d E =-.285277E-38
   1 F= -.11507602E+04 E0= -.11507602E+04  d E =-.115076E+04
   2 F= -.11533317E+04 E0= -.11533317E+04  d E =-.115333E+04
   3 F= -.11528585E+04 E0= -.11528585E+04  d E =-.115286E+04
   4 F= -.11534582E+04 E0= -.11534582E+04  d E =-.115346E+04
   5 F= -.11528797E+04 E0= -.11528797E+04  d E =-.115288E+04
   6 F= -.11534912E+04 E0= -.11534912E+04  d E =-.115349E+04
   7 F= -.11533718E+04 E0= -.11533718E+04  d E =-.115337E+04
   8 F= -.11535041E+04 E0= -.11535041E+04  d E =-.115350E+04
   9 F= -.11534456E+04 E0= -.11534456E+04  d E =-.115345E+04
  10 F= -.11535455E+04 E0= -.11535455E+04  d E =-.115355E+04
  11 F= -.11535204E+04 E0= -.11535204E+04  d E =-.115352E+04
  12 F= -.11535459E+04 E0= -.11535459E+04  d E =-.115355E+04
  13 F= -.11535561E+04 E0= -.11535561E+04  d E =-.115356E+04
  14 F= -.11534539E+04 E0= -.11534539E+04  d E =-.115345E+04
  15 F= -.11535764E+04 E0= -.11535764E+04  d E =-.115358E+04
  16 F= -.11535719E+04 E0= -.11535719E+04  d E =-.115357E+04
  17 F= -.11535517E+04 E0= -.11535517E+04  d E =-.115355E+04
  18 F= -.11535865E+04 E0= -.11535865E+04  d E =-.115359E+04
  19 F= -.11535431E+04 E0= -.11535431E+04  d E =-.115354E+04
  20 F= -.11535746E+04 E0= -.11535746E+04  d E =-.115357E+04
  21 F= -.11535635E+04 E0= -.11535635E+04  d E =-.115356E+04
  22 F= -.11535500E+04 E0= -.11535500E+04  d E =-.115355E+04
  23 F= -.11534774E+04 E0= -.11534774E+04  d E =-.115348E+04
  24 F= -.11535759E+04 E0= -.11535759E+04  d E =-.115358E+04
  25 F= -.11535240E+04 E0= -.11535240E+04  d E =-.115352E+04
   1 F= -.11535760E+04 E0= -.11535760E+04  d E =-.185015E-31

       N       E                     dE             d eps       ncg     rms          rms(c)
...
DAV:   5    -0.115357989980E+04    0.87867E-02   -0.23133E-01   920   0.124E+00    0.560E-01
DAV:   6    -0.115357799624E+04    0.19036E-02   -0.33917E-02   904   0.500E-01    0.398E-01
DAV:   7    -0.115357776004E+04    0.23620E-03   -0.23481E-02   984   0.434E-01    0.268E-01
DAV:   8    -0.115357608698E+04    0.16731E-02   -0.86459E-03  1008   0.265E-01    0.105E-01
DAV:   9    -0.115357608732E+04   -0.34063E-06   -0.42834E-03   928   0.151E-01    0.732E-02
DAV:  10    -0.115357601722E+04    0.70100E-04   -0.44003E-04   440   0.713E-02
   1 F= -.11535760E+04 E0= -.11535760E+04  d E =-.185015E-31

  free  energy   TOTEN  =     -1153.57601722 eV
  energy  without entropy=    -1153.57601722  energy(sigma->0) =    -1153.57601722
```

At this charge every ion could keep its nominal one. It started from the perfect crystal's positions, slightly shaken. In 27 steps F fell by 0.47 eV, E0 ended at −1153.5760 eV, and the largest force ended at 0.380 eV/Å. Its electrons are even in number, and this run had no unpaired spins. The relaxation and the second sampling of k took 39 min of wall time on 16 CPU cores.

Its atoms are H 1 to 4, N 5 to 28, O 29 to 104, Na 105 to 116, Ag 117 and Hg 118 to 124. These are the relaxed atoms nearest to the defect, and any others that moved far.

| Atom | From the defect (Å) | Offset x, y, z (Å) | Moved (Å) |
|---|---|---|---|
| Ag117 (the defect's) | 0.00 | 0.00 0.00 0.00 | 0.08 |
| O62 | 2.33 | −0.93 −0.04 −2.14 | 0.06 |
| O74 | 2.35 | 1.70 −0.61 1.50 | 0.12 |
| O42 | 2.47 | −1.72 0.35 1.74 | 0.14 |
| O71 | 2.50 | −0.68 2.39 −0.31 | 0.06 |
| O69 | 2.61 | 2.00 −0.86 −1.45 | 0.06 |
| H4 | 2.73 | −0.17 0.17 −2.72 | 0.02 |
| O44 | 2.73 | −0.43 −2.68 −0.32 | 0.06 |
| O96 | 2.88 | 2.26 1.29 −1.22 | 0.20 |
| N28 | 3.12 | 1.37 −1.39 2.43 | 0.07 |
| O87 | 3.12 | 0.15 −1.63 2.66 | 0.05 |
| O77 | 3.13 | −0.13 1.41 2.79 | 0.05 |
| N8 | 3.15 | −1.20 0.70 2.82 | 0.07 |
| N25 | 3.15 | 2.61 0.21 −1.75 | 0.08 |

VASP's levels round the last filled one were these, in eV.

```
 k-point     1 :       0.2300    0.2700   -0.2500
  band No.  band energies     occupation
    375      -0.4316      2.00000
    376      -0.3446      2.00000
    377      -0.1880      2.00000
    378       0.0423      2.00000
    379       0.1737      2.00000
    380       0.7433      2.00000
    381       2.4702      0.00000
    382       2.5471      0.00000
    383       2.5724      0.00000
    384       2.8538      0.00000
    385       2.9430      0.00000
    386       2.9718      0.00000
```

The mean potential at the atoms differs from the perfect cell's so that −0.041 eV is added to each, and the perfect cell's highest filled level, −0.511 eV, is taken away. The shares are from VASP's projections on the atoms.

| Band | Level (eV) | Filling | Atoms spanned | Largest shares |
|---|---|---|---|---|
| 376 | 0.13 | 1.00 | 3 | Ag117 55%, O59 10%, O34 9% |
| 377 | 0.28 | 1.00 | 2.2 | Ag117 67%, O96 7%, O86 4% |
| 378 | 0.51 | 1.00 | 2.8 | Ag117 57%, O96 11%, O86 7% |
| 379 | 0.64 | 1.00 | 2.2 | Ag117 67%, O69 6%, O96 5% |
| 380 | 1.21 | 1.00 | 2 | Ag117 69%, O74 7%, O62 7% |
| 381 | 2.94 | 0.00 | 9.2 | Hg118 29%, Hg124 9%, O100 7% |

VASP's potentials at the atoms were these, in eV.

```
       1 -40.4369       2 -40.4470       3 -40.4683       4 -39.9060       5 -77.3151
       6 -77.4055       7 -76.9719       8 -77.0439       9 -77.1355      10 -77.1516
      11 -77.7164      12 -77.7311      13 -77.0838      14 -77.3781      15 -76.7869
      16 -77.4232      17 -77.2948      18 -77.2052      19 -76.9780      20 -77.4555
      21 -77.0503      22 -77.3201      23 -77.5965      24 -77.6726      25 -76.6453
      26 -77.1255      27 -76.9975      28 -76.8580      29 -79.0032      30 -79.8595
      31 -78.8873      32 -79.5041      33 -79.1796      34 -78.5873      35 -78.9118
      36 -79.5620      37 -79.2335      38 -79.0702      39 -79.3595      40 -78.8527
      41 -78.8048      42 -78.9057      43 -79.1187      44 -79.1646      45 -79.9367
      46 -79.6096      47 -79.1965      48 -78.8678      49 -79.2439      50 -78.6628
      51 -78.9191      52 -78.9433      53 -79.2475      54 -78.9808      55 -79.5245
      56 -78.9165      57 -79.6179      58 -78.9227      59 -78.5892      60 -79.4932
      61 -78.6454      62 -77.7913      63 -78.8727      64 -79.2234      65 -78.7986
      66 -79.3335      67 -79.2647      68 -79.7623      69 -78.4027      70 -79.4735
      71 -79.0188      72 -78.8045      73 -78.8303      74 -78.8273      75 -79.0366
      76 -79.0757      77 -79.0690      78 -78.8700      79 -78.7887      80 -79.4044
      81 -79.0860      82 -79.3201      83 -79.8313      84 -79.4656      85 -78.9543
      86 -78.4049      87 -78.6995      88 -78.9210      89 -79.1205      90 -78.8482
      91 -78.6647      92 -78.8772      93 -79.4174      94 -79.1031      95 -79.5488
      96 -78.4511      97 -78.8060      98 -79.3242      99 -78.5771     100 -78.5950
     101 -79.2786     102 -79.2380     103 -78.7602     104 -79.1700     105 -51.2766
     106 -51.3098     107 -51.4595     108 -51.3216     109 -51.5083     110 -51.5163
     111 -51.4449     112 -51.3174     113 -51.5978     114 -51.3318     115 -51.3713
     116 -51.4772     117 -80.0769     118 -47.0497     119 -47.0910     120 -46.9301
     121 -46.9413     122 -47.1508     123 -46.9902     124 -47.1251
```

The point-charge model gives +0.261 eV for the images. Beyond 5.65 Å the 63 far atoms' potentials differ from the model's by −0.059 V, with a scatter of 0.060 V. So E_corr = 0.261 − (−1)(−0.059) = +0.202 eV.

E_defect − E_perfect = −1153.5760 − (−1182.8852) = 29.309 eV.

With the second sampling of k the same atoms gave this.

```
   1 F= -.11536126E+04 E0= -.11536126E+04  d E =-.709521E-19
```

There the difference is −1153.6126 − (−1182.9206) = 29.308 eV. The error bar is √(0.001² + 0.060² + 0.017²), which is rounded to 0.06 eV.

Against the pure elements, with E_F = 0, E_f = 29.309 + (0.202) + (−49.057) − (−21.035) + (−1)(−1.424) = 2.91 ± 0.06 eV. It becomes 2.91 + (−1.10) − (−0.47) = 2.28 eV when O-rich and 2.91 + (−0.55) − (−0.07) = 2.43 eV when O-poor.

##### Its transition levels

Its lowest states cross where E_F = (0.69 − (−0.13))/1 = 0.82 eV, from +1 to 0 and E_F = (2.91 − (0.69))/1 = 2.22 eV, from 0 to −1.

#### The Si-on-N substitute, on site N2

##### Charge +1, with two parallel spins

VASP printed this energy after each step of the relaxation, in eV, and then these last iterations.

```
   1 F= -.11872360E+04 E0= -.11872298E+04  d E =-.125587E-01  mag=     2.0000
   1 F= -.11867820E+04 E0= -.11867764E+04  d E =-.118678E+04  mag=     2.0000
   2 F= -.11872588E+04 E0= -.11872528E+04  d E =-.118726E+04  mag=     2.0000
   3 F= -.11871865E+04 E0= -.11871811E+04  d E =-.118719E+04  mag=     2.0000
   4 F= -.11872677E+04 E0= -.11872618E+04  d E =-.118727E+04  mag=     2.0000
   5 F= -.11872182E+04 E0= -.11872131E+04  d E =-.118722E+04  mag=     2.0000
   6 F= -.11872753E+04 E0= -.11872694E+04  d E =-.118728E+04  mag=     2.0000
   7 F= -.11872669E+04 E0= -.11872613E+04  d E =-.118727E+04  mag=     2.0000
   8 F= -.11871968E+04 E0= -.11871909E+04  d E =-.118720E+04  mag=     2.0000
   9 F= -.11872740E+04 E0= -.11872682E+04  d E =-.118727E+04  mag=     2.0000
  10 F= -.11872193E+04 E0= -.11872133E+04  d E =-.118722E+04  mag=     2.0000
  11 F= -.11872742E+04 E0= -.11872685E+04  d E =-.118727E+04  mag=     2.0000
  12 F= -.11872377E+04 E0= -.11872321E+04  d E =-.118724E+04  mag=     2.0000
  13 F= -.11872869E+04 E0= -.11872813E+04  d E =-.118729E+04  mag=     2.0000
  14 F= -.11872582E+04 E0= -.11872525E+04  d E =-.118726E+04  mag=     2.0000
  15 F= -.11872916E+04 E0= -.11872860E+04  d E =-.118729E+04  mag=     2.0000
  16 F= -.11872732E+04 E0= -.11872677E+04  d E =-.118727E+04  mag=     2.0000
  17 F= -.11872729E+04 E0= -.11872675E+04  d E =-.118727E+04  mag=     2.0000
  18 F= -.11872194E+04 E0= -.11872137E+04  d E =-.118722E+04  mag=     2.0000
  19 F= -.11872906E+04 E0= -.11872851E+04  d E =-.118729E+04  mag=     2.0000
  20 F= -.11872266E+04 E0= -.11872212E+04  d E =-.118723E+04  mag=     2.0000
   1 F= -.11872907E+04 E0= -.11872851E+04  d E =-.111001E-01  mag=     2.0000

       N       E                     dE             d eps       ncg     rms          rms(c)
...
DAV:  15    -0.118729065095E+04    0.31528E-02   -0.88530E-03  1752   0.251E-01    0.667E-01
DAV:  16    -0.118729129022E+04   -0.63927E-03   -0.62714E-03  1632   0.230E-01    0.718E-01
DAV:  17    -0.118729094416E+04    0.34606E-03   -0.77360E-03  1648   0.175E-01    0.699E-01
DAV:  18    -0.118728988839E+04    0.10558E-02   -0.43346E-03  1392   0.119E-01    0.324E-01
DAV:  19    -0.118729057746E+04   -0.68906E-03   -0.15312E-03  1136   0.839E-02    0.266E-01
DAV:  20    -0.118729069201E+04   -0.11455E-03   -0.45195E-04  1016   0.656E-02
   1 F= -.11872907E+04 E0= -.11872851E+04  d E =-.111001E-01  mag=     2.0000

  free  energy   TOTEN  =     -1187.29069201 eV
  energy  without entropy=    -1187.27959195  energy(sigma->0) =    -1187.28514198
```

It started from the neutral state's atoms. In 22 steps F fell by 0.05 eV, E0 ended at −1187.2851 eV, and the largest force ended at 0.375 eV/Å. The cell's moment was held at 2.00 μB. The relaxation and the second sampling of k took 85 min of wall time on 16 CPU cores.

Its atoms are H 1 to 4, N 5 to 27, O 28 to 103, Na 104 to 115, Si 116 and Hg 117 to 124. These are the relaxed atoms nearest to the defect, and any others that moved far or hold much spin, with the moments that VASP found in their spheres.

| Atom | From the defect (Å) | Offset x, y, z (Å) | Moved (Å) | Moment (μB) |
|---|---|---|---|---|
| Si116 (the defect's) | 0.00 | 0.00 0.00 0.00 | 0.80 | −0.02 |
| O103 | 1.58 | 0.71 −0.40 1.36 | 0.66 | 0.04 |
| O43 | 1.59 | −0.74 1.40 −0.12 | 0.37 | 0.24 |
| O74 | 1.61 | 1.01 −0.05 −1.25 | 0.58 | 0.55 |
| O32 | 1.75 | −1.13 −1.30 −0.33 | 0.82 | 0.00 |
| N14 | 2.66 | −2.30 −1.28 0.34 | 0.36 | 0.00 |
| O59 | 2.82 | −2.40 −0.61 1.36 | 0.21 | 0.00 |
| Na111 | 3.18 | 2.94 −0.91 0.80 | 0.10 | 0.00 |
| Hg119 | 3.21 | −0.26 −0.19 3.19 | 0.54 | 0.01 |
| O44 | 3.27 | −1.85 −0.13 −2.69 | 0.24 | 0.00 |
| O57 | 3.44 | 1.90 −2.83 −0.46 | 0.03 | 0.02 |
| Hg120 | 3.52 | −2.00 2.09 −2.01 | 0.27 | 0.00 |
| Na115 | 3.64 | 2.48 1.32 −2.31 | 0.03 | 0.00 |
| O68 | 3.68 | 1.81 3.08 −0.89 | 0.03 | 0.07 |
| O78 | 4.33 | 2.39 −1.02 3.46 | 0.37 | 0.05 |
| O79 | 4.47 | −1.77 −3.49 2.16 | 0.34 | 0.01 |
| O51 | 5.01 | −2.46 −0.85 4.28 | 0.36 | 0.03 |

VASP's levels round the last filled one were these, in eV.

```
 spin component 1
 k-point     1 :       0.2300    0.2700   -0.2500
  band No.  band energies     occupation
    375      -0.6689      1.00000
    376      -0.6378      1.00000
    377      -0.6245      1.00000
    378      -0.6085      1.00000
    379      -0.5750      1.00000
    380      -0.5487      1.00000
    381       2.5284      0.00000
    382       2.6561      0.00000
    383       2.6903      0.00000
    384       2.7686      0.00000
    385       2.9348      0.00000
    386       3.0143      0.00000
 spin component 2
 k-point     1 :       0.2300    0.2700   -0.2500
  band No.  band energies     occupation
    373      -0.5599      1.00000
    374      -0.5379      1.00000
    375      -0.5179      0.99995
    376      -0.5117      0.99974
    377      -0.4904      0.97546
    378      -0.4692      0.67975
    379      -0.4570      0.34509
    380       0.2207      0.00000
    381       2.5344      0.00000
    382       2.6666      0.00000
    383       2.7111      0.00000
    384       2.7883      0.00000
```

The mean potential at the atoms differs from the perfect cell's so that −0.045 eV is added to each, and the perfect cell's highest filled level, −0.511 eV, is taken away. The shares are from VASP's projections on the atoms.

| Spin | Band | Level (eV) | Filling | Atoms spanned | Largest shares |
|---|---|---|---|---|---|
| up | 380 | −0.08 | 1.00 | 11.9 | O30 17%, O47 16%, O57 11% |
| up | 381 | 2.99 | 0.00 | 9.6 | Hg117 26%, Hg124 12%, O99 8% |
| down | 378 | 0.00 | 0.68 | 14.5 | O78 14%, O39 13%, O64 12% |
| down | 379 | 0.01 | 0.35 | 28.5 | O68 9%, O85 6%, O51 5% |
| down | 380 | 0.69 | 0.00 | 2.2 | O74 61%, O43 27%, O103 4% |

The orbital that holds the hole, or part of it, spans 14.5 atoms and lies near the valence band's edge, so the hole has gone to the band. From this start the defect doesn't localise that carrier, so this isn't counted as a charge state of its own. The carrier is taken as free, which leaves out any weaker binding.

##### Charge +1, another start

VASP printed this energy after each step of the relaxation, in eV, and then these last iterations.

```
   1 F= -.11868199E+04 E0= -.11868115E+04  d E =-.167097E-01
   1 F= -.11862057E+04 E0= -.11861971E+04  d E =-.118621E+04
   2 F= -.11868991E+04 E0= -.11868926E+04  d E =-.118690E+04
   3 F= -.11865423E+04 E0= -.11865344E+04  d E =-.118654E+04
   1 F= -.11869349E+04 E0= -.11869283E+04  d E =-.132472E-01
   1 F= -.11867799E+04 E0= -.11867740E+04  d E =-.119180E-01
   1 F= -.11869604E+04 E0= -.11869532E+04  d E =-.144393E-01
   1 F= -.11869080E+04 E0= -.11869009E+04  d E =-.142551E-01
   1 F= -.11869986E+04 E0= -.11869907E+04  d E =-.157992E-01
   1 F= -.11869358E+04 E0= -.11869281E+04  d E =-.154985E-01
   1 F= -.11870197E+04 E0= -.11870129E+04  d E =-.136005E-01
   1 F= -.11869389E+04 E0= -.11869335E+04  d E =-.107083E-01
   1 F= -.11870316E+04 E0= -.11870245E+04  d E =-.142664E-01
   1 F= -.11869457E+04 E0= -.11869395E+04  d E =-.123428E-01
   1 F= -.11870416E+04 E0= -.11870354E+04  d E =-.123440E-01
   1 F= -.11870295E+04 E0= -.11870240E+04  d E =-.110702E-01
   1 F= -.11870165E+04 E0= -.11870108E+04  d E =-.114451E-01
   1 F= -.11869600E+04 E0= -.11869537E+04  d E =-.124881E-01
   1 F= -.11870382E+04 E0= -.11870325E+04  d E =-.113736E-01
   1 F= -.11870194E+04 E0= -.11870133E+04  d E =-.123604E-01
   1 F= -.11869879E+04 E0= -.11869820E+04  d E =-.118199E-01
   1 F= -.11870411E+04 E0= -.11870357E+04  d E =-.109201E-01

       N       E                     dE             d eps       ncg     rms          rms(c)
...
DAV:  14    -0.118704334881E+04    0.10032E-01   -0.58534E-02   832   0.346E-01    0.831E-01
DAV:  15    -0.118704507467E+04   -0.17259E-02   -0.37465E-02   840   0.265E-01    0.912E-01
DAV:  16    -0.118704242411E+04    0.26506E-02   -0.72116E-03   856   0.198E-01    0.555E-01
DAV:  17    -0.118704117846E+04    0.12456E-02   -0.82779E-03   760   0.187E-01    0.359E-01
DAV:  18    -0.118704131252E+04   -0.13406E-03   -0.30860E-03   728   0.117E-01    0.224E-01
DAV:  19    -0.118704111497E+04    0.19756E-03   -0.64942E-04   528   0.721E-02
   1 F= -.11870411E+04 E0= -.11870357E+04  d E =-.109201E-01

  free  energy   TOTEN  =     -1187.04111497 eV
  energy  without entropy=    -1187.03019483  energy(sigma->0) =    -1187.03565490
```

It started from the neutral state's atoms. In 22 steps F fell by 0.22 eV, E0 ended at −1187.0357 eV, and the largest force ended at 0.433 eV/Å. Its electrons are even in number, and this run had no unpaired spins. The relaxation and the second sampling of k took 132 min of wall time on 16 CPU cores.

Its atoms are H 1 to 4, N 5 to 27, O 28 to 103, Na 104 to 115, Si 116 and Hg 117 to 124. These are the relaxed atoms nearest to the defect, and any others that moved far.

| Atom | From the defect (Å) | Offset x, y, z (Å) | Moved (Å) |
|---|---|---|---|
| Si116 (the defect's) | 0.00 | 0.00 0.00 0.00 | 0.67 |
| O74 | 1.57 | 1.12 −0.27 −1.07 | 0.56 |
| O103 | 1.62 | 0.61 −0.04 1.50 | 0.30 |
| O43 | 1.62 | −0.92 1.32 −0.12 | 0.43 |
| O32 | 1.78 | −1.09 −1.40 −0.15 | 0.67 |
| N14 | 2.71 | −2.30 −1.36 0.43 | 0.30 |
| O59 | 2.95 | −2.49 −0.69 1.44 | 0.17 |
| Na111 | 3.04 | 2.80 −0.99 0.61 | 0.13 |
| O44 | 3.21 | −1.86 −0.35 −2.59 | 0.16 |
| Hg119 | 3.28 | −0.58 −0.20 3.22 | 0.30 |
| Hg120 | 3.39 | −2.04 1.88 −1.96 | 0.24 |
| Na115 | 3.47 | 2.37 1.14 −2.27 | 0.09 |
| O68 | 3.50 | 1.71 2.93 −0.88 | 0.03 |
| O57 | 3.60 | 1.90 −3.03 −0.41 | 0.10 |

VASP's levels round the last filled one were these, in eV.

```
 k-point     1 :       0.2300    0.2700   -0.2500
  band No.  band energies     occupation
    374      -0.6057      2.00000
    375      -0.5972      2.00000
    376      -0.5591      2.00000
    377      -0.5409      2.00000
    378      -0.5189      1.99795
    379      -0.4925      1.77564
    380      -0.4582      0.22641
    381       2.5182      0.00000
    382       2.6556      0.00000
    383       2.7017      0.00000
    384       2.7678      0.00000
    385       2.9342      0.00000
```

The mean potential at the atoms differs from the perfect cell's so that −0.035 eV is added to each, and the perfect cell's highest filled level, −0.511 eV, is taken away. The shares are from VASP's projections on the atoms.

| Band | Level (eV) | Filling | Atoms spanned | Largest shares |
|---|---|---|---|---|
| 379 | −0.02 | 0.89 | 24.1 | O89 8%, O40 7%, O68 7% |
| 380 | 0.02 | 0.11 | 16.7 | O43 13%, O74 12%, O103 11% |

The orbital that holds the hole, or part of it, spans 16.7 atoms and lies near the valence band's edge, so the hole has gone to the band. From this start the defect doesn't localise that carrier, so this isn't counted as a charge state of its own. The carrier is taken as free, which leaves out any weaker binding.

##### Charge 0

VASP printed this energy after each step of the relaxation, in eV, and then these last iterations.

```
   1 F= -.11867240E+04 E0= -.11867233E+04  d E =-.139210E-02  mag=     1.0000
   1 F= -.11862663E+04 E0= -.11862663E+04  d E =-.118627E+04  mag=     1.0000
   2 F= -.11870286E+04 E0= -.11870286E+04  d E =-.118703E+04  mag=     1.0000
   3 F= -.11872565E+04 E0= -.11872565E+04  d E =-.118726E+04  mag=     1.0000
   4 F= -.11864276E+04 E0= -.11864276E+04  d E =-.118643E+04  mag=     1.0000
   5 F= -.11874031E+04 E0= -.11874031E+04  d E =-.118740E+04  mag=     1.0000
   6 F= -.11866863E+04 E0= -.11866862E+04  d E =-.118669E+04  mag=     0.9997
   7 F= -.11874814E+04 E0= -.11874814E+04  d E =-.118748E+04  mag=     1.0000
   8 F= -.11868802E+04 E0= -.11868802E+04  d E =-.118688E+04  mag=     1.0000
   9 F= -.11875665E+04 E0= -.11875665E+04  d E =-.118757E+04  mag=     1.0000
  10 F= -.11872756E+04 E0= -.11872756E+04  d E =-.118728E+04  mag=     1.0000
  11 F= -.11875988E+04 E0= -.11875988E+04  d E =-.118760E+04  mag=     1.0000
  12 F= -.11874675E+04 E0= -.11874675E+04  d E =-.118747E+04  mag=     1.0000
  13 F= -.11876341E+04 E0= -.11876341E+04  d E =-.118763E+04  mag=     1.0000
  14 F= -.11875321E+04 E0= -.11875321E+04  d E =-.118753E+04  mag=     1.0000
  15 F= -.11876599E+04 E0= -.11876599E+04  d E =-.118766E+04  mag=     1.0000
  16 F= -.11876514E+04 E0= -.11876514E+04  d E =-.118765E+04  mag=     1.0000
  17 F= -.11876256E+04 E0= -.11876256E+04  d E =-.118763E+04  mag=     1.0000
  18 F= -.11876750E+04 E0= -.11876750E+04  d E =-.118768E+04  mag=     1.0000
  19 F= -.11876759E+04 E0= -.11876759E+04  d E =-.118768E+04  mag=     1.0000
  20 F= -.11876473E+04 E0= -.11876473E+04  d E =-.118765E+04  mag=     1.0000
  21 F= -.11876925E+04 E0= -.11876925E+04  d E =-.118769E+04  mag=     1.0000
  22 F= -.11877018E+04 E0= -.11877018E+04  d E =-.118770E+04  mag=     1.0000
  23 F= -.11876593E+04 E0= -.11876593E+04  d E =-.118766E+04  mag=     1.0000
  24 F= -.11877063E+04 E0= -.11877063E+04  d E =-.118771E+04  mag=     1.0000
  25 F= -.11876715E+04 E0= -.11876715E+04  d E =-.118767E+04  mag=     1.0000
  26 F= -.11877075E+04 E0= -.11877075E+04  d E =-.118771E+04  mag=     1.0000
  27 F= -.11877052E+04 E0= -.11877052E+04  d E =-.118771E+04  mag=     1.0000
  28 F= -.11876881E+04 E0= -.11876881E+04  d E =-.118769E+04  mag=     1.0000
  29 F= -.11876729E+04 E0= -.11876729E+04  d E =-.118767E+04  mag=     1.0000
   1 F= -.11876739E+04 E0= -.11876739E+04  d E =-.150782E-11  mag=     1.0000
   1 F= -.11877087E+04 E0= -.11877087E+04  d E =-.570757E-11  mag=     1.0000

       N       E                     dE             d eps       ncg     rms          rms(c)
DAV:   1    -0.118770863643E+04   -0.11877E+04   -0.63733E-04   880   0.786E-02    0.291E-02
DAV:   2    -0.118770864663E+04   -0.10201E-04   -0.16675E-04   880   0.362E-02    0.229E-02
DAV:   3    -0.118770865175E+04   -0.51178E-05   -0.66680E-05   832   0.192E-02
   1 F= -.11877087E+04 E0= -.11877087E+04  d E =-.570757E-11  mag=     1.0000

  free  energy   TOTEN  =     -1187.70865175 eV
  energy  without entropy=    -1187.70865175  energy(sigma->0) =    -1187.70865175
```

It has 1 hole more than the nominal charges would give. It started from PET-MAD's structure, with the bonds round one or two ions bent to hold the extra charge, slightly shaken. In 32 steps F fell by 0.98 eV, E0 ended at −1187.7087 eV, and the largest force ended at 0.342 eV/Å. The cell's moment is 1.00 μB. The relaxation and the second sampling of k took 137 min of wall time on 16 CPU cores.

Its atoms are H 1 to 4, N 5 to 27, O 28 to 103, Na 104 to 115, Si 116 and Hg 117 to 124. These are the relaxed atoms nearest to the defect, and any others that moved far or hold much spin, with the moments that VASP found in their spheres.

| Atom | From the defect (Å) | Offset x, y, z (Å) | Moved (Å) | Moment (μB) |
|---|---|---|---|---|
| Si116 (the defect's) | 0.00 | 0.00 0.00 0.00 | 0.74 | −0.02 |
| O103 | 1.59 | 0.70 −0.32 1.39 | 0.54 | 0.05 |
| O43 | 1.60 | −0.80 1.37 −0.14 | 0.35 | 0.25 |
| O74 | 1.61 | 1.02 −0.10 −1.24 | 0.52 | 0.52 |
| O32 | 1.76 | −1.10 −1.34 −0.30 | 0.74 | 0.00 |
| N14 | 2.67 | −2.30 −1.32 0.32 | 0.33 | 0.00 |
| O59 | 2.85 | −2.44 −0.64 1.33 | 0.19 | 0.00 |
| Na111 | 3.18 | 2.93 −0.93 0.81 | 0.17 | 0.00 |
| Hg119 | 3.20 | −0.40 −0.18 3.17 | 0.43 | 0.01 |
| O44 | 3.27 | −1.85 −0.20 −2.68 | 0.19 | 0.00 |
| O57 | 3.47 | 1.87 −2.88 −0.50 | 0.05 | 0.02 |
| Hg120 | 3.52 | −2.01 2.04 −2.05 | 0.27 | 0.01 |
| O68 | 3.63 | 1.80 3.00 −0.96 | 0.04 | 0.00 |
| Na115 | 3.63 | 2.46 1.26 −2.36 | 0.04 | 0.00 |
| O78 | 4.30 | 2.31 −1.12 3.45 | 0.35 | 0.00 |
| O51 | 5.02 | −2.50 −0.88 4.26 | 0.33 | 0.00 |

VASP's levels round the last filled one were these, in eV.

```
 spin component 1
 k-point     1 :       0.2300    0.2700   -0.2500
  band No.  band energies     occupation
    375      -0.5082      1.00000
    376      -0.4992      1.00000
    377      -0.4769      1.00000
    378      -0.4523      1.00000
    379      -0.3963      1.00000
    380      -0.3639      1.00000
    381       2.4830      0.00000
    382       2.6518      0.00000
    383       2.6741      0.00000
    384       2.7567      0.00000
    385       2.9248      0.00000
    386       3.0032      0.00000
 spin component 2
 k-point     1 :       0.2300    0.2700   -0.2500
  band No.  band energies     occupation
    374      -0.5059      1.00000
    375      -0.4952      1.00000
    376      -0.4747      1.00000
    377      -0.4511      1.00000
    378      -0.3945      1.00000
    379      -0.3614      1.00000
    380       0.0925      0.00000
    381       2.4861      0.00000
    382       2.6543      0.00000
    383       2.6844      0.00000
    384       2.7669      0.00000
    385       2.9305      0.00000
```

The mean potential at the atoms differs from the perfect cell's so that −0.084 eV is added to each, and the perfect cell's highest filled level, −0.511 eV, is taken away. The shares are from VASP's projections on the atoms.

| Spin | Band | Level (eV) | Filling | Atoms spanned | Largest shares |
|---|---|---|---|---|---|
| up | 380 | 0.06 | 1.00 | 5.6 | O68 28%, O85 25%, O95 19% |
| up | 381 | 2.91 | 0.00 | 10.1 | Hg117 25%, Hg124 10%, N14 10% |
| down | 379 | 0.07 | 1.00 | 5.6 | O68 27%, O85 25%, O95 19% |
| down | 380 | 0.52 | 0.00 | 2.5 | O74 57%, O43 27%, O103 5% |
| down | 381 | 2.91 | 0.00 | 10 | Hg117 25%, Hg124 11%, N14 9% |

E_defect − E_perfect = −1187.7087 − (−1182.8852) = −4.823 eV.

With the second sampling of k the same atoms gave this.

```
   1 F= -.11877432E+04 E0= -.11877432E+04  d E =-.701308E-33  mag=     1.0000
```

There the difference is −1187.7432 − (−1182.9206) = −4.823 eV. The error bar is √(0.001² + 0.006²), which is rounded to 0.01 eV.

Against the pure elements, with E_F = 0, E_f = −4.823 + (−8.919) − (−8.703) = −5.04 ± 0.01 eV. It becomes −5.04 + (−1.15) − (−9.33) = 3.14 eV when O-rich and −5.04 + (0.01) − (−8.37) = 3.34 eV when O-poor.

##### Charge −1

VASP printed this energy after each step of the relaxation, in eV, and then these last iterations.

```
   1 F= -.11746210E+04 E0= -.11746210E+04  d E =-.153379E-15
   1 F= -.11860992E+04 E0= -.11860992E+04  d E =-.118610E+04
   2 F= -.11862667E+04 E0= -.11862667E+04  d E =-.118627E+04
   3 F= -.11862927E+04 E0= -.11862927E+04  d E =-.118629E+04
   4 F= -.11851903E+04 E0= -.11851903E+04  d E =-.118519E+04
   5 F= -.11867681E+04 E0= -.11867681E+04  d E =-.118677E+04
   6 F= -.11868966E+04 E0= -.11868966E+04  d E =-.118690E+04
   7 F= -.11856207E+04 E0= -.11856207E+04  d E =-.118562E+04
   8 F= -.11872366E+04 E0= -.11872366E+04  d E =-.118724E+04
   9 F= -.11861595E+04 E0= -.11861595E+04  d E =-.118616E+04
  10 F= -.11873775E+04 E0= -.11873775E+04  d E =-.118738E+04
  11 F= -.11870949E+04 E0= -.11870949E+04  d E =-.118709E+04
  12 F= -.11874774E+04 E0= -.11874774E+04  d E =-.118748E+04
  13 F= -.11873401E+04 E0= -.11873401E+04  d E =-.118734E+04
  14 F= -.11875468E+04 E0= -.11875468E+04  d E =-.118755E+04
  15 F= -.11871868E+04 E0= -.11871868E+04  d E =-.118719E+04
  16 F= -.11875731E+04 E0= -.11875731E+04  d E =-.118757E+04
  17 F= -.11874216E+04 E0= -.11874216E+04  d E =-.118742E+04
  18 F= -.11876080E+04 E0= -.11876080E+04  d E =-.118761E+04
  19 F= -.11875189E+04 E0= -.11875189E+04  d E =-.118752E+04
  20 F= -.11876250E+04 E0= -.11876250E+04  d E =-.118763E+04
  21 F= -.11875623E+04 E0= -.11875623E+04  d E =-.118756E+04
  22 F= -.11876430E+04 E0= -.11876430E+04  d E =-.118764E+04
  23 F= -.11876268E+04 E0= -.11876268E+04  d E =-.118763E+04
  24 F= -.11876220E+04 E0= -.11876220E+04  d E =-.118762E+04
  25 F= -.11875406E+04 E0= -.11875406E+04  d E =-.118754E+04
  26 F= -.11876488E+04 E0= -.11876488E+04  d E =-.118765E+04
  27 F= -.11875789E+04 E0= -.11875789E+04  d E =-.118758E+04
  28 F= -.11876599E+04 E0= -.11876599E+04  d E =-.118766E+04
  29 F= -.11875992E+04 E0= -.11875992E+04  d E =-.118760E+04
  30 F= -.11876641E+04 E0= -.11876641E+04  d E =-.118766E+04
  31 F= -.11876400E+04 E0= -.11876400E+04  d E =-.118764E+04
  32 F= -.11876642E+04 E0= -.11876642E+04  d E =-.118766E+04
  33 F= -.11876573E+04 E0= -.11876573E+04  d E =-.118766E+04
  34 F= -.11876458E+04 E0= -.11876458E+04  d E =-.118765E+04
  35 F= -.11876104E+04 E0= -.11876104E+04  d E =-.118761E+04
   1 F= -.11876458E+04 E0= -.11876458E+04  d E =-.102414E-12
   1 F= -.11876643E+04 E0= -.11876643E+04  d E =-.187313E-13

       N       E                     dE             d eps       ncg     rms          rms(c)
...
DAV:   4    -0.118767109759E+04    0.17274E-01   -0.39008E-01   992   0.163E+00    0.107E+00
DAV:   5    -0.118766644941E+04    0.46482E-02   -0.12078E-01   944   0.888E-01    0.435E-01
DAV:   6    -0.118766532014E+04    0.11293E-02   -0.16250E-02   976   0.366E-01    0.317E-01
DAV:   7    -0.118766486444E+04    0.45570E-03   -0.78563E-03   928   0.279E-01    0.175E-01
DAV:   8    -0.118766424876E+04    0.61567E-03   -0.35103E-03   928   0.179E-01    0.619E-02
DAV:   9    -0.118766425065E+04   -0.18874E-05   -0.12429E-03   712   0.939E-02
   1 F= -.11876643E+04 E0= -.11876643E+04  d E =-.187313E-13

  free  energy   TOTEN  =     -1187.66425065 eV
  energy  without entropy=    -1187.66425065  energy(sigma->0) =    -1187.66425065
```

At this charge every ion could keep its nominal one. It started from the perfect crystal's positions, slightly shaken. In 38 steps F fell by 13.04 eV, E0 ended at −1187.6643 eV, and the largest force ended at 0.168 eV/Å. Its electrons are even in number, and this run had no unpaired spins. The relaxation and the second sampling of k took 195 min of wall time on 16 CPU cores.

Its atoms are H 1 to 4, N 5 to 27, O 28 to 103, Na 104 to 115, Si 116 and Hg 117 to 124. These are the relaxed atoms nearest to the defect, and any others that moved far.

| Atom | From the defect (Å) | Offset x, y, z (Å) | Moved (Å) |
|---|---|---|---|
| Si116 (the defect's) | 0.00 | 0.00 0.00 0.00 | 0.62 |
| O74 | 1.56 | 1.08 −0.25 −1.10 | 0.51 |
| O103 | 1.61 | 0.62 −0.26 1.46 | 0.40 |
| O43 | 1.62 | −0.99 1.28 −0.03 | 0.38 |
| O32 | 1.82 | −1.11 −1.43 −0.20 | 0.70 |
| N14 | 2.74 | −2.31 −1.43 0.38 | 0.29 |
| Na111 | 2.95 | 2.72 −1.01 0.52 | 0.22 |
| O59 | 2.97 | −2.50 −0.78 1.41 | 0.15 |
| Hg119 | 3.24 | −0.49 −0.24 3.19 | 0.40 |
| O44 | 3.27 | −1.89 −0.42 −2.64 | 0.19 |
| Hg120 | 3.37 | −2.06 1.87 −1.91 | 0.27 |
| Na115 | 3.43 | 2.31 1.09 −2.29 | 0.12 |
| Hg121 | 3.51 | −0.28 3.46 0.50 | 0.32 |
| O68 | 3.53 | 1.79 2.90 −0.91 | 0.09 |
| O49 | 4.13 | −4.01 0.79 −0.62 | 0.31 |
| O78 | 4.42 | 2.17 −1.22 3.65 | 0.47 |
| O58 | 4.48 | −3.55 2.72 0.33 | 0.33 |
| O51 | 5.12 | −2.59 −0.98 4.31 | 0.32 |

VASP's levels round the last filled one were these, in eV.

```
 k-point     1 :       0.2300    0.2700   -0.2500
  band No.  band energies     occupation
    375      -0.5043      2.00000
    376      -0.3997      2.00000
    377      -0.3584      2.00000
    378      -0.3043      2.00000
    379      -0.0358      2.00000
    380       0.1770      2.00000
    381       2.4263      0.00000
    382       2.5396      0.00000
    383       2.7609      0.00000
    384       2.8470      0.00000
    385       2.9268      0.00000
    386       2.9955      0.00000
```

The mean potential at the atoms differs from the perfect cell's so that −0.095 eV is added to each, and the perfect cell's highest filled level, −0.511 eV, is taken away. The shares are from VASP's projections on the atoms.

| Band | Level (eV) | Filling | Atoms spanned | Largest shares |
|---|---|---|---|---|
| 378 | 0.11 | 1.00 | 4.9 | O85 27%, O68 26%, O95 24% |
| 379 | 0.38 | 1.00 | 1.7 | O74 75%, O103 7%, O43 4% |
| 380 | 0.59 | 1.00 | 2.7 | O74 57%, O43 17%, O103 11% |
| 381 | 2.84 | 0.00 | 8.3 | Hg117 29%, Hg124 12%, O99 8% |

VASP's potentials at the atoms were these, in eV.

```
       1 -40.1474       2 -40.4729       3 -40.5131       4 -40.0225       5 -77.3540
       6 -77.4140       7 -76.7752       8 -77.2745       9 -77.0256      10 -77.4840
      11 -77.7130      12 -77.3905      13 -77.0697      14 -77.6117      15 -76.8684
      16 -77.4651      17 -77.1772      18 -76.9998      19 -77.4736      20 -76.9796
      21 -77.2891      22 -77.6189      23 -77.5546      24 -76.8131      25 -77.1903
      26 -76.9686      27 -77.2361      28 -79.5141      29 -79.8541      30 -78.8559
      31 -79.1388      32 -79.8361      33 -78.6888      34 -78.8040      35 -79.6119
      36 -79.2291      37 -79.1260      38 -79.4122      39 -78.5978      40 -78.8040
      41 -79.1461      42 -79.1529      43 -77.0011      44 -79.3798      45 -79.6053
      46 -79.4710      47 -78.8793      48 -79.3111      49 -78.7592      50 -79.2917
      51 -78.9337      52 -79.2891      53 -78.8463      54 -79.5442      55 -79.2794
      56 -79.2604      57 -78.9452      58 -78.7010      59 -79.5868      60 -78.7641
      61 -77.9202      62 -79.1020      63 -79.0578      64 -78.6289      65 -79.3121
      66 -79.2656      67 -79.7974      68 -78.6140      69 -79.3514      70 -79.0028
      71 -78.7801      72 -78.7658      73 -79.3601      74 -75.3358      75 -78.9885
      76 -79.1729      77 -78.8991      78 -78.6336      79 -79.4386      80 -78.9947
      81 -79.3293      82 -79.6454      83 -79.4875      84 -79.0078      85 -78.5748
      86 -79.1066      87 -78.9393      88 -79.1253      89 -78.7796      90 -79.0882
      91 -78.8057      92 -79.4407      93 -79.0746      94 -79.4457      95 -78.5884
      96 -78.7951      97 -79.3592      98 -78.3638      99 -78.6837     100 -79.2870
     101 -79.2404     102 -78.7828     103 -76.9494     104 -51.2985     105 -51.4045
     106 -51.5314     107 -51.3255     108 -51.6228     109 -51.5139     110 -51.3986
     111 -50.7674     112 -51.6310     113 -51.4370     114 -51.3585     115 -50.7386
     116 -89.9321     117 -47.1837     118 -47.1947     119 -46.6144     120 -46.6035
     121 -46.5349     122 -47.0748     123 -47.0157     124 -47.0594
```

The point-charge model gives +0.261 eV for the images. Beyond 5.65 Å the 60 far atoms' potentials differ from the model's by −0.079 V, with a scatter of 0.100 V. So E_corr = 0.261 − (−1)(−0.079) = +0.182 eV.

E_defect − E_perfect = −1187.6643 − (−1182.8852) = −4.779 eV.

With the second sampling of k the same atoms gave this.

```
   1 F= -.11876978E+04 E0= -.11876978E+04  d E =-.114630E-33
```

There the difference is −1187.6978 − (−1182.9206) = −4.777 eV. The error bar is √(0.002² + 0.100² + 0.006²), which is rounded to 0.10 eV.

Against the pure elements, with E_F = 0, E_f = −4.779 + (0.182) + (−8.919) − (−8.703) + (−1)(−1.424) = −3.39 ± 0.10 eV. It becomes −3.39 + (−1.15) − (−9.33) = 4.79 eV when O-rich and −3.39 + (0.01) − (−8.37) = 4.99 eV when O-poor.

##### Its transition levels

Its lowest states cross where E_F = (−3.39 − (−5.04))/1 = 1.65 eV, from 0 to −1.

### All the dopants' energies

| Dopant | Charge | O-rich (eV) | O-poor (eV) | Error bar (eV) |
|---|---|---|---|---|
| La-on-Hg substitute | +1 | −3.05 | −3.22 | 0.06 |
| La-on-Hg substitute | 0 | 0.28 | 0.11 | 0.01 |
| La-on-Hg substitute | −1 | 3.81 | 3.65 | 0.21 |
| Ca-on-Na substitute | +1 | −3.39 | −3.59 | 0.07 |
| Ca-on-Na substitute | 0 | −0.02 | −0.22 | 0.01 |
| F-on-O substitute | +1 | −0.97 | −1.17 | 0.10 |
| F-on-O substitute | 0 | 1.91 | 1.71 | 0.01 |
| F-on-O substitute | −1 | 3.71 | 3.51 | 0.21 |
| Ag-on-Hg substitute | +1 | −0.76 | −0.61 | 0.08 |
| Ag-on-Hg substitute | 0 | 0.06 | 0.21 | 0.01 |
| Ag-on-Hg substitute | −1 | 2.28 | 2.43 | 0.06 |
| Si-on-N substitute | 0 | 3.14 | 3.34 | 0.01 |
| Si-on-N substitute | −1 | 4.79 | 4.99 | 0.10 |

These are for a Fermi level at the valence band's top. A value that stays negative at the crystal's own Fermi level means that the dopant would alloy with it, or form a compound that wasn't counted.

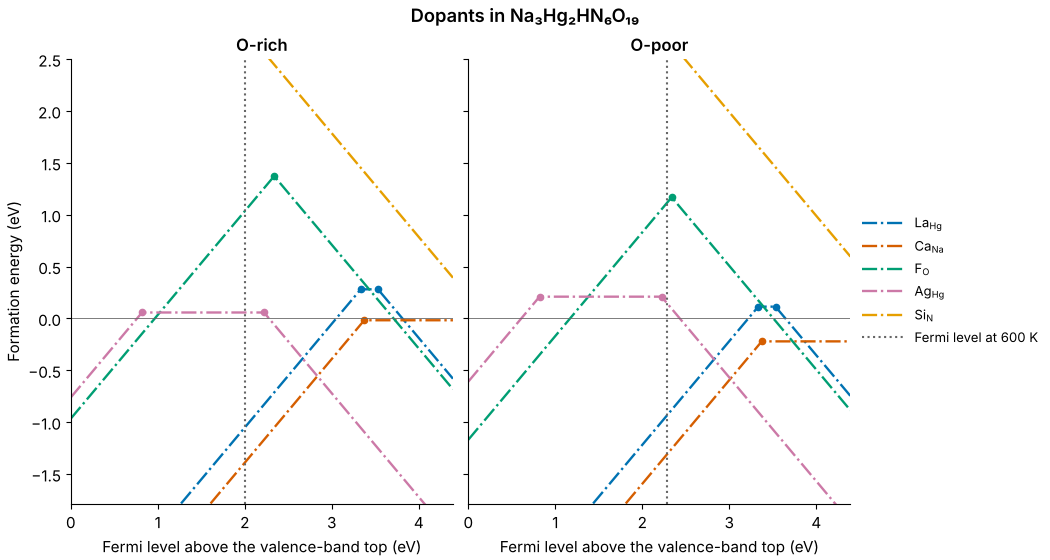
Each dopant's formation energy against the Fermi level, in the lowest of the charge states that gave an energy, under O-rich and O-poor conditions. A line's slope is the charge, and a dot is a transition level. Each dopant is as rich as its element and the binaries that were calculated allow, and its subscript is the site that it takes, or i between the sites. The dotted line is the Fermi level at which the undoped crystal is neutral at 600 K. Lines above 2.5 eV or below −1.8 eV are cut off.

| Dopant | Transition levels (eV above the valence band's top) |
|---|---|
| La-on-Hg substitute | (+1/0) at 3.33 ± 0.06; (0/−1) at 3.53 ± 0.21; at 0 the electron is mainly on a host Hg |
| Ca-on-Na substitute | (+1/0) at 3.37 ± 0.07 (no energy for charge −1); at 0 the electron is mainly on a host Hg |
| F-on-O substitute | (+1/−1) at 2.34 ± 0.11 |
| Ag-on-Hg substitute | (+1/0) at 0.82 ± 0.08; (0/−1) at 2.22 ± 0.06 |
| Si-on-N substitute | (0/−1) at 1.65 ± 0.10; at 0 the hole is mainly on a host O |

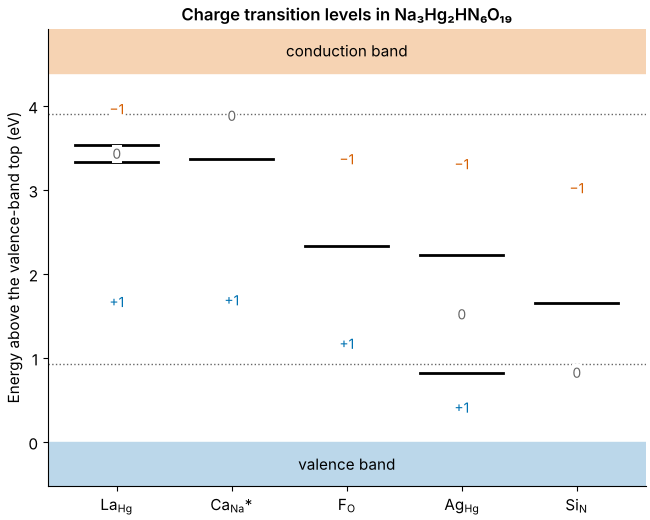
Each dopant's transition levels in the gap, as black bars, with the charge that it takes for a Fermi level between them. Only some charges were tried, so a level can be missing, most of all for a dear defect. One without a bar keeps one of those charges across the gap, and a range too narrow for a label has none. A star marks one for which some charge gave no energy, so that its levels may be incomplete or misplaced. The band edges are HSE06's, and the dotted lines are those of r²SCAN+rVV10.

### What doping would give

For each dopant the neutrality of the crystal was solved again, with 1.0×10¹⁸ of its atoms per cm³ put in whether or not they would dissolve. The native defects reach equilibrium with them at 600 K, and all are then frozen and cooled to 300 K. Where native defects are cheap they take up a dopant's charge, and the carriers stay near the undoped crystal's, which has under 1 holes and under 1 electrons per cm³ when O-rich and under 1 holes and under 1 electrons per cm³ when O-poor. Electrons are taken to trap themselves, by 0.57 ± 0.07 eV with HSE06's edge, and those that have aren't counted as free.

| Dopant | Condition | Fermi level at 600 K (eV) | Commonest native defect (cm⁻³) | Fermi level at 300 K (eV) | Free holes (cm⁻³) | Free electrons (cm⁻³) | Self-trapped carriers (cm⁻³) | The sought free carrier, middle 68% of 150 draws from the error bars |
|---|---|---|---|---|---|---|---|---|
| La-on-Hg substitute | O-rich | 2.03 | Na vacancy, 1.3×10¹⁸ | 1.91 | under 1 | under 1 | under 1 | electrons, under 1 |
| La-on-Hg substitute | O-poor | 2.30 | Na vacancy, 1.3×10¹⁸ | 2.55 | under 1 | under 1 | 2.5×10⁰ | electrons, under 1 |
| Ca-on-Na substitute | O-rich | 2.03 | Na vacancy, 1.3×10¹⁸ | 1.91 | under 1 | under 1 | under 1 | electrons, under 1 |
| Ca-on-Na substitute | O-poor | 2.30 | Na vacancy, 1.3×10¹⁸ | 2.55 | under 1 | under 1 | 2.4×10⁰ | electrons, under 1 |
| F-on-O substitute | O-rich | 2.03 | Na vacancy, 1.3×10¹⁸ | 2.18 | under 1 | under 1 | under 1 | electrons, under 1 |
| F-on-O substitute | O-poor | 2.30 | Na vacancy, 1.1×10¹⁸ | 2.32 | under 1 | under 1 | under 1 | electrons, under 1 |
| Ag-on-Hg substitute | O-rich | 2.01 | Hg-on-Na antisite, 1.2×10¹⁸ | 2.11 | under 1 | under 1 | under 1 | holes, under 1 |
| Ag-on-Hg substitute | O-poor | 2.27 | Hg-on-Na antisite, 1.6×10¹⁸ | 2.24 | under 1 | under 1 | under 1 | holes, under 1 |
| Si-on-N substitute | O-rich | 1.98 | Hg-on-Na antisite, 1.8×10¹⁸ | 1.82 | under 1 | under 1 | under 1 | holes, under 1 |
| Si-on-N substitute | O-poor | 2.26 | Hg-on-Na antisite, 1.8×10¹⁸ | 1.96 | under 1 | under 1 | under 1 | holes, under 1 |

### Limits

Each dopant was tried on one site, from one start for each charge, or from two spin states for a second carrier on an anion or in a d shell. One that would rather sit elsewhere, or pair with a native defect, could compensate itself, and that wasn't tested. The error bars leave out the cell's size and the functional. The levels and the carriers lack the Ca-on-Na substitute at −1, for which no run reached a usable energy. A missing state could change that dopant's free carriers either way.

## Optical transitions of the defects in polymorph F1 of Na₃Hg₂HN₆O₁₉

Light moves an electron faster than the atoms can follow. So a defect absorbs at its level's distance from a band plus the energy by which its new charge then relaxes, and emits at that distance less the relaxation of its old one. Each of those relaxation energies needs one charge calculated with the atoms where the other charge had left them.

The supercell of 124 atoms, the settings of VASP's r²SCAN+rVV10, the formation energy and the crystal's chemical potentials are those of the native point defects. There the perfect cell's energy was −1182.8852 eV, and HSE06's band edges gave E_v = −1.424 eV and a gap of 4.39 eV.

In such a cell the atoms screen the old charge q′, and only the electrons screen the new one, q. A unit charge's images cost 0.6767 eV with the electronic permittivity (as DFT gave it for the dielectric response, with principal values of 2.50, 2.61 and 2.83) and 0.2608 eV with the static one, so the relaxed atoms hold a charge p = −q′(1 − 0.2608/0.6767). After Gake, Kumagai, Freysoldt and Oba, the correction is then the old charge's own, less 0.6767(q′ + p)², plus 0.6767(q + p)², less (q + p)C + (q − q′)C′. C is the constant by which the sudden change of potential at the far atoms differs from a point charge's, and C′ is the old charge's such constant, from its table. That point charge is put on the atom with the largest share of the orbital, if that is over a quarter, and otherwise on the defect. A transition's error bar has those two constants' scatter and the two states' change with k. Levels in the gap were taken with common defects first. The list needn't be complete, and some of its defects may be rare.

### The Hg-on-Na antisite (+1/0)

Among the native defects, the two relaxed states gave these values.

| State | E_defect − E_perfect (eV) | Far atoms' constant (V) | E_corr (eV) | E_f against the pure elements, at E_F = 0 (eV) |
|---|---|---|---|---|
| Hg-on-Na antisite at +1 | −43.172 | −0.021 | 0.282 | 1.47 |
| Hg-on-Na antisite at 0 | −41.120 | 0.000 | 0.000 | 4.66 |

At charge +1, with the atoms of charge 0, VASP ended with these iterations and levels, in eV.

```
       N       E                     dE             d eps       ncg     rms          rms(c)
...
DAV:   2    -0.122505897628E+04    0.51833E-01   -0.25325E+00  1112   0.473E+00    0.288E+00
DAV:   3    -0.122505240139E+04    0.65749E-02   -0.59793E-01   952   0.157E+00    0.141E+00
DAV:   4    -0.122504697509E+04    0.54263E-02   -0.60673E-02  1016   0.633E-01    0.704E-01
DAV:   5    -0.122504679698E+04    0.17811E-03   -0.30900E-02   944   0.363E-01    0.273E-01
DAV:   6    -0.122504557528E+04    0.12217E-02   -0.49788E-03  1000   0.186E-01    0.119E-01
DAV:   7    -0.122504556749E+04    0.77850E-05   -0.15298E-03   696   0.927E-02
   1 F= -.12250456E+04 E0= -.12250456E+04  d E =-.196694E-26

  free  energy   TOTEN  =     -1225.04556749 eV
  energy  without entropy=    -1225.04556749  energy(sigma->0) =    -1225.04556749

 k-point     1 :       0.2300    0.2700   -0.2500
  band No.  band energies     occupation
    377      -0.5686      2.00000
    378      -0.4359      2.00000
    379      -0.4190      2.00000
    380      -0.3721      2.00000
    381      -0.3088      2.00000
    382      -0.2427      2.00000
    383       0.5946      0.00000
    384       2.3743      0.00000
    385       2.4943      0.00000
    386       2.5678      0.00000
    387       2.6258      0.00000
    388       2.8002      0.00000
```

This single point took 2 min of wall time on 16 CPU cores. Its potentials at the atoms were these, and are compared with those of the old charge's relaxed cell. Its atoms are H 1 to 4, N 5 to 28, O 29 to 104, Na 105 to 115 and Hg 116 to 124.

```
       1 -40.2526       2 -40.3625       3 -40.1417       4 -40.1959       5 -76.9249
       6 -77.2325       7 -77.5462       8 -77.1711       9 -76.7397      10 -77.0523
      11 -77.4953      12 -77.3655      13 -77.5692      14 -77.2977      15 -76.7703
      16 -77.2814      17 -77.3024      18 -77.9149      19 -76.6303      20 -77.2011
      21 -76.8792      22 -76.9607      23 -77.2786      24 -77.4159      25 -76.8724
      26 -77.9001      27 -77.3899      28 -77.2024      29 -78.9917      30 -79.6391
      31 -79.3581      32 -79.1435      33 -79.1858      34 -78.5739      35 -78.5012
      36 -79.4940      37 -79.0617      38 -78.7348      39 -79.1640      40 -79.2969
      41 -78.4652      42 -79.1339      43 -78.7276      44 -79.7181      45 -79.5366
      46 -79.4125      47 -79.0915      48 -79.3117      49 -79.0965      50 -78.6690
      51 -78.8439      52 -78.5548      53 -79.0991      54 -78.6048      55 -79.3013
      56 -78.8474      57 -79.2773      58 -79.7600      59 -78.6233      60 -79.4678
      61 -78.4000      62 -78.4945      63 -79.0009      64 -79.2184      65 -79.6785
      66 -79.1509      67 -78.9093      68 -79.4053      69 -78.7531      70 -79.2360
      71 -79.6683      72 -79.4738      73 -78.6702      74 -79.3547      75 -79.8760
      76 -79.0604      77 -79.0713      78 -78.5308      79 -79.5041      80 -79.1553
      81 -79.1964      82 -79.1922      83 -79.6050      84 -79.1789      85 -80.1432
      86 -78.6325      87 -79.0311      88 -79.4276      89 -78.7595      90 -78.6923
      91 -79.0281      92 -78.7129      93 -79.1138      94 -78.7611      95 -79.2880
      96 -78.7104      97 -79.1243      98 -79.9450      99 -78.5713     100 -78.5959
     101 -79.0088     102 -78.8419     103 -78.4526     104 -80.1961     105 -51.5793
     106 -51.0584     107 -51.3285     108 -51.1981     109 -51.1187     110 -51.2705
     111 -51.1313     112 -51.0869     113 -51.1719     114 -51.1531     115 -51.5775
     116 -47.0032     117 -46.7145     118 -46.9865     119 -46.9178     120 -48.2101
     121 -46.8948     122 -47.0145     123 -46.8874     124 -46.9865
```

Here p = 0.000, and C = 0.061 V with a scatter of 0.052 V, so the correction is 0.000 − 0.6767 × (0.000)² + 0.6767 × (1.000)² − (1.000)(0.061) − (+1)(0.000) = +0.616 eV. Charge +1 then relaxes by (−1225.0456 + (0.616)) − (−1226.0575 + (0.282)) = 1.35 eV.

At charge 0, with the atoms of charge +1, VASP ended with these iterations and levels, in eV.

```
       N       E                     dE             d eps       ncg     rms          rms(c)
...
DAV:  11    -0.122360400780E+04   -0.58673E-01   -0.86527E-01  2168   0.176E+00    0.193E+00
DAV:  12    -0.122359831277E+04    0.56950E-02   -0.73220E-02  2032   0.622E-01    0.131E+00
DAV:  13    -0.122359817675E+04    0.13602E-03   -0.81866E-02  1928   0.675E-01    0.430E-01
DAV:  14    -0.122359926770E+04   -0.10910E-02   -0.15157E-02  2000   0.327E-01    0.223E-01
DAV:  15    -0.122359926443E+04    0.32673E-05   -0.52822E-03  1800   0.149E-01    0.885E-02
DAV:  16    -0.122359928468E+04   -0.20243E-04   -0.13173E-03   960   0.692E-02
   1 F= -.12235993E+04 E0= -.12235991E+04  d E =-.276965E-03  mag=     1.0000

  free  energy   TOTEN  =     -1223.59928468 eV
  energy  without entropy=    -1223.59900771  energy(sigma->0) =    -1223.59914619

 spin component 1
 k-point     1 :       0.2300    0.2700   -0.2500
  band No.  band energies     occupation
    378      -0.5535      1.00000
    379      -0.5261      1.00000
    380      -0.4720      1.00000
    381      -0.4581      1.00000
    382      -0.4334      1.00000
    383       2.4966      0.99676
    384       2.5736      0.00324
    385       2.6116      0.00000
    386       2.6484      0.00000
    387       2.9076      0.00000
    388       3.0068      0.00000
    389       3.0500      0.00000
 spin component 2
 k-point     1 :       0.2300    0.2700   -0.2500
  band No.  band energies     occupation
    377      -0.5533      1.00000
    378      -0.5434      1.00000
    379      -0.5154      1.00000
    380      -0.4641      1.00000
    381      -0.4524      1.00000
    382      -0.4241      1.00000
    383       2.5896      0.00000
    384       2.6335      0.00000
    385       2.6825      0.00000
    386       2.7126      0.00000
    387       2.9342      0.00000
    388       3.0532      0.00000
```

This single point took 6 min of wall time on 16 CPU cores. Its potentials at the atoms were these, and are compared with those of the old charge's relaxed cell. Its atoms are H 1 to 4, N 5 to 28, O 29 to 104, Na 105 to 115 and Hg 116 to 124.

```
       1 -40.2273       2 -40.3236       3 -40.2928       4 -40.3084       5 -77.2601
       6 -77.2899       7 -77.0796       8 -77.1222       9 -76.9158      10 -77.2845
      11 -77.5906      12 -77.4957      13 -77.1200      14 -77.2034      15 -76.8356
      16 -77.1799      17 -77.1534      18 -77.4619      19 -76.8332      20 -77.2080
      21 -77.0140      22 -77.2557      23 -77.5743      24 -77.6727      25 -76.9935
      26 -77.4586      27 -77.1086      28 -77.1260      29 -79.2123      30 -79.7806
      31 -78.9266      32 -79.3500      33 -79.0899      34 -78.6637      35 -78.7375
      36 -79.3108      37 -79.1807      38 -79.0413      39 -79.1084      40 -78.9462
      41 -78.6707      42 -79.0930      43 -79.0590      44 -79.3883      45 -79.6236
      46 -79.4989      47 -79.0939      48 -78.9982      49 -79.0239      50 -78.7743
      51 -79.0974      52 -78.6985      53 -79.0648      54 -78.7223      55 -79.4558
      56 -79.0743      57 -79.3941      58 -79.0339      59 -78.6707      60 -79.3257
      61 -78.4345      62 -78.5187      63 -79.0269      64 -79.0395      65 -79.0539
      66 -79.2612      67 -79.1594      68 -79.7165      69 -78.7726      70 -79.4989
      71 -79.3366      72 -79.0565      73 -78.8156      74 -79.2861      75 -79.3724
      76 -78.9528      77 -79.1224      78 -78.7614      79 -78.9674      80 -79.1380
      81 -78.9789      82 -79.2064      83 -79.8391      84 -79.4890      85 -79.4610
      86 -78.8102      87 -79.0277      88 -79.0326      89 -79.0744      90 -78.8411
      91 -79.0221      92 -78.8645      93 -79.3741      94 -79.0325      95 -79.6022
      96 -78.8329      97 -78.9766      98 -79.6000      99 -78.4533     100 -78.5293
     101 -79.0943     102 -79.1896     103 -78.6467     104 -79.5414     105 -51.4633
     106 -51.2771     107 -51.4749     108 -51.2838     109 -51.3759     110 -51.4880
     111 -51.4175     112 -51.4212     113 -51.2969     114 -51.3792     115 -51.4665
     116 -46.7123     117 -46.9385     118 -46.6179     119 -46.8939     120 -46.5911
     121 -46.7564     122 -46.9146     123 -46.7054     124 -47.0296
```

Here p = −0.615, and C = −0.193 V with a scatter of 0.067 V, so the correction is 0.282 − 0.6767 × (0.385)² + 0.6767 × (−0.615)² − (−0.615)(−0.193) − (−1)(−0.021) = +0.297 eV. Charge 0 then relaxes by (−1223.5992 + (0.297)) − (−1224.0050 + (0.000)) = 0.70 eV. At these atoms the electron is spread widely enough to count as a band's, so the defect's own relaxation energy may be larger than this.

The level is the difference of the two formation energies, 4.66 − (1.47) = 3.19 eV above the valence band. Charge 0 is never the lowest, so it is metastable. A carrier spread out at the other charge's atoms, so the marked energies may be only bounds, with no band shape.

| The carrier comes from or goes to the | Zero-phonon line (eV) | Absorption (eV) | Emission (eV) | Width at 300 K (eV) |
|---|---|---|---|---|
| conduction band | 4.39 − 3.19 = 1.20 | 1.20 + 1.35 = 2.54 ± 0.06 | 1.20 − 0.70 = 0.49 ± 0.08 or less |  |
| valence band | 3.19 | 3.19 + 0.70 = 3.90 ± 0.08 or more | 3.19 − 1.35 = 1.85 ± 0.06 |  |

### The Hg-on-Na antisite (0/−1)

Among the native defects, the two relaxed states gave these values.

| State | E_defect − E_perfect (eV) | Far atoms' constant (V) | E_corr (eV) | E_f against the pure elements, at E_F = 0 (eV) |
|---|---|---|---|---|
| Hg-on-Na antisite at 0 | −41.120 | 0.000 | 0.000 | 4.66 |
| Hg-on-Na antisite at −1 | −40.304 | −0.118 | 0.142 | 7.04 |

At charge 0, with the atoms of charge −1, VASP ended with these iterations and levels, in eV.

```
       N       E                     dE             d eps       ncg     rms          rms(c)
...
DAV:  11    -0.122307432853E+04   -0.57655E-01   -0.90748E-01  2176   0.190E+00    0.207E+00
DAV:  12    -0.122306513363E+04    0.91949E-02   -0.67060E-02  2080   0.662E-01    0.138E+00
DAV:  13    -0.122306271896E+04    0.24147E-02   -0.62723E-02  1952   0.753E-01    0.347E-01
DAV:  14    -0.122306281816E+04   -0.99199E-04   -0.10330E-02  2352   0.284E-01    0.182E-01
DAV:  15    -0.122306254191E+04    0.27625E-03   -0.23966E-03  1664   0.131E-01    0.884E-02
DAV:  16    -0.122306241997E+04    0.12194E-03   -0.37840E-04   920   0.655E-02
   1 F= -.12230624E+04 E0= -.12230623E+04  d E =-.166108E-03  mag=     1.0000

  free  energy   TOTEN  =     -1223.06241997 eV
  energy  without entropy=    -1223.06225386  energy(sigma->0) =    -1223.06233692

 spin component 1
 k-point     1 :       0.2300    0.2700   -0.2500
  band No.  band energies     occupation
    378      -0.6241      1.00000
    379      -0.6092      1.00000
    380      -0.5254      1.00000
    381      -0.5020      1.00000
    382      -0.4751      1.00000
    383      -0.4590      1.00000
    384       2.1946      0.00000
    385       2.4793      0.00000
    386       2.6146      0.00000
    387       2.6901      0.00000
    388       2.9632      0.00000
    389       3.1003      0.00000
 spin component 2
 k-point     1 :       0.2300    0.2700   -0.2500
  band No.  band energies     occupation
    377      -0.6151      1.00000
    378      -0.6037      1.00000
    379      -0.5154      1.00000
    380      -0.4950      1.00000
    381      -0.4673      1.00000
    382      -0.4392      0.99816
    383      -0.3570      0.00184
    384       2.2923      0.00000
    385       2.4989      0.00000
    386       2.6250      0.00000
    387       2.6996      0.00000
    388       2.9682      0.00000
```

This single point took 5 min of wall time on 16 CPU cores. Its potentials at the atoms were these, and are compared with those of the old charge's relaxed cell. Its atoms are H 1 to 4, N 5 to 28, O 29 to 104, Na 105 to 115 and Hg 116 to 124.

```
       1 -40.2122       2 -40.2848       3 -40.1648       4 -40.1942       5 -77.0005
       6 -77.2892       7 -77.2930       8 -77.2746       9 -77.0823      10 -77.0242
      11 -77.4577      12 -77.3008      13 -77.1635      14 -77.2969      15 -76.9208
      16 -77.3104      17 -77.0663      18 -77.6666      19 -76.8648      20 -77.2583
      21 -76.9897      22 -77.0146      23 -77.4347      24 -77.2992      25 -76.9414
      26 -77.5864      27 -77.1818      28 -77.0885      29 -78.9621      30 -79.5704
      31 -78.8959      32 -79.1028      33 -79.2477      34 -78.7416      35 -78.8657
      36 -79.4570      37 -79.0750      38 -78.7833      39 -79.2622      40 -79.1391
      41 -78.6797      42 -79.3039      43 -78.8112      44 -79.4907      45 -79.4165
      46 -79.3783      47 -79.0403      48 -78.9445      49 -79.0906      50 -78.8563
      51 -78.8255      52 -78.9128      53 -79.1604      54 -78.9636      55 -79.2723
      56 -78.8718      57 -79.1717      58 -79.2051      59 -78.7650      60 -79.3661
      61 -78.3959      62 -78.3593      63 -79.1262      64 -79.0305      65 -79.2897
      66 -79.2598      67 -78.9745      68 -79.5854      69 -78.7555      70 -79.0634
      71 -79.3838      72 -79.2294      73 -78.7664      74 -79.1767      75 -79.5915
      76 -78.8284      77 -79.1726      78 -78.7767      79 -79.1843      80 -79.1637
      81 -78.8785      82 -79.1997      83 -79.3860      84 -79.3227      85 -79.6506
      86 -78.7561      87 -78.8866      88 -79.1453      89 -78.8012      90 -78.8011
      91 -78.8972      92 -78.8659      93 -79.2640      94 -78.8146      95 -79.1957
      96 -78.8035      97 -79.0392      98 -79.6082      99 -78.4671     100 -78.4469
     101 -79.0711     102 -78.9085     103 -78.7056     104 -79.8586     105 -51.3686
     106 -51.1503     107 -51.4197     108 -51.4464     109 -51.1965     110 -51.4660
     111 -51.2359     112 -51.4069     113 -51.2229     114 -51.2816     115 -51.4771
     116 -47.5073     117 -46.8853     118 -46.9850     119 -46.8326     120 -47.5854
     121 -46.8427     122 -47.0104     123 -46.8508     124 -46.9743
```

Here p = 0.615, and C = 0.110 V with a scatter of 0.077 V, so the correction is 0.142 − 0.6767 × (−0.385)² + 0.6767 × (0.615)² − (0.615)(0.110) − (+1)(−0.118) = +0.348 eV. Charge 0 then relaxes by (−1223.0623 + (0.348)) − (−1224.0050 + (0.000)) = 1.29 eV.

At charge −1, with the atoms of charge 0, VASP ended with these iterations and levels, in eV.

```
       N       E                     dE             d eps       ncg     rms          rms(c)
...
DAV:   3    -0.122175532194E+04    0.32875E-02   -0.64385E-01  1000   0.166E+00    0.145E+00
DAV:   4    -0.122174842896E+04    0.68930E-02   -0.70748E-02   960   0.723E-01    0.783E-01
DAV:   5    -0.122174860679E+04   -0.17783E-03   -0.40914E-02  1024   0.475E-01    0.306E-01
DAV:   6    -0.122174745053E+04    0.11563E-02   -0.61446E-03   952   0.246E-01    0.149E-01
DAV:   7    -0.122174704538E+04    0.40515E-03   -0.39487E-03   944   0.144E-01    0.884E-02
DAV:   8    -0.122174702929E+04    0.16093E-04   -0.42863E-04   456   0.598E-02
   1 F= -.12217470E+04 E0= -.12217470E+04  d E =-.508869E-18

  free  energy   TOTEN  =     -1221.74702929 eV
  energy  without entropy=    -1221.74702929  energy(sigma->0) =    -1221.74702929

 k-point     1 :       0.2300    0.2700   -0.2500
  band No.  band energies     occupation
    378      -0.5421      2.00000
    379      -0.4561      2.00000
    380      -0.3838      2.00000
    381      -0.3091      2.00000
    382      -0.2724      2.00000
    383       2.2792      2.00000
    384       2.5328      0.00000
    385       2.5914      0.00000
    386       2.6360      0.00000
    387       2.7865      0.00000
    388       2.8623      0.00000
    389       2.9553      0.00000
```

This single point took 3 min of wall time on 16 CPU cores. Its potentials at the atoms were these, and are compared with those of the old charge's relaxed cell. Its atoms are H 1 to 4, N 5 to 28, O 29 to 104, Na 105 to 115 and Hg 116 to 124.

```
       1 -40.2879       2 -40.3070       3 -40.4806       4 -40.3924       5 -77.4691
       6 -77.2538       7 -76.6924       8 -77.3086       9 -77.0948      10 -77.3695
      11 -77.5828      12 -77.6237      13 -76.6570      14 -77.2008      15 -76.8316
      16 -77.2882      17 -77.1213      18 -77.1297      19 -77.0201      20 -77.2714
      21 -77.0277      22 -77.3490      23 -77.7396      24 -77.7036      25 -77.1088
      26 -77.3168      27 -76.7783      28 -77.1788      29 -79.2997      30 -79.6737
      31 -78.5823      32 -79.4269      33 -79.0164      34 -78.6677      35 -78.8899
      36 -79.3843      37 -79.1283      38 -79.2611      39 -79.1563      40 -78.6619
      41 -78.8536      42 -79.2211      43 -79.2584      44 -79.1109      45 -79.7283
      46 -79.4837      47 -79.0629      48 -78.6056      49 -79.1517      50 -78.7591
      51 -79.1535      52 -78.8607      53 -79.1495      54 -78.9060      55 -79.4252
      56 -79.1620      57 -79.5527      58 -78.6413      59 -78.6517      60 -79.2870
      61 -78.6624      62 -78.5220      63 -79.1715      64 -79.0692      65 -78.5373
      66 -79.1687      67 -79.2292      68 -79.8535      69 -78.9161      70 -79.5386
      71 -79.2054      72 -78.6017      73 -78.8256      74 -79.3567      75 -79.0600
      76 -78.9495      77 -79.2450      78 -78.9453      79 -78.5904      80 -79.1819
      81 -78.9698      82 -79.1830      83 -79.7944      84 -79.6364      85 -79.0997
      86 -78.8946      87 -79.0322      88 -78.7108      89 -79.1696      90 -78.8067
      91 -79.0458      92 -78.8528      93 -79.5511      94 -79.1347      95 -79.5977
      96 -78.9489      97 -78.6238      98 -79.4634      99 -78.4199     100 -78.4870
     101 -79.1400     102 -79.3818     103 -78.8318     104 -79.1540     105 -51.5160
     106 -51.3690     107 -51.5356     108 -51.2634     109 -51.5313     110 -51.5122
     111 -51.4772     112 -51.5922     113 -51.3204     114 -51.4573     115 -51.5192
     116 -46.7435     117 -47.1513     118 -46.6410     119 -46.9710     120 -44.9168
     121 -46.8868     122 -46.8318     123 -46.8527     124 -46.9730
```

Here p = 0.000, and C = −0.164 V with a scatter of 0.066 V, so the correction is 0.000 − 0.6767 × (0.000)² + 0.6767 × (−1.000)² − (−1.000)(−0.164) − (−1)(0.000) = +0.513 eV. Charge −1 then relaxes by (−1221.7470 + (0.513)) − (−1223.1888 + (0.142)) = 1.81 eV.

The level is the difference of the two formation energies, 7.04 − (4.66) = 2.38 eV above the valence band. Charge 0 is never the lowest, so it is metastable. No band shape: the two structures differ by up to 1.2 Å, by a rebuilding or a change of site, so absorption and emission needn't belong to one cycle.

| The carrier comes from or goes to the | Zero-phonon line (eV) | Absorption (eV) | Emission (eV) | Width at 300 K (eV) |
|---|---|---|---|---|
| conduction band | 4.39 − 2.38 = 2.01 | 2.01 + 1.29 = 3.30 ± 0.12 | 2.01 − 1.81 = 0.20 ± 0.07 |  |
| valence band | 2.38 | 2.38 + 1.81 = 4.19 ± 0.07 | 2.38 − 1.29 = 1.09 ± 0.12 |  |

### The O vacancy (+1/0)

Among the native defects, the two relaxed states gave these values.

| State | E_defect − E_perfect (eV) | Far atoms' constant (V) | E_corr (eV) | E_f against the pure elements, at E_F = 0 (eV) |
|---|---|---|---|---|
| O vacancy at +1 | 6.800 | 0.078 | 0.183 | −0.12 |
| O vacancy at 0 | 6.797 | 0.000 | 0.000 | 1.12 |

At charge +1, with the atoms of charge 0, VASP ended with these iterations and levels, in eV.

```
       N       E                     dE             d eps       ncg     rms          rms(c)
...
DAV:  22    -0.117559476043E+04    0.44269E-03   -0.34953E-03  1448   0.133E-01    0.369E-01
DAV:  23    -0.117559546062E+04   -0.70019E-03   -0.29343E-03  1312   0.112E-01    0.618E-01
DAV:  24    -0.117559501478E+04    0.44584E-03   -0.96851E-04  1168   0.827E-02    0.469E-01
DAV:  25    -0.117559473785E+04    0.27693E-03   -0.17383E-03  1056   0.715E-02    0.196E-01
DAV:  26    -0.117559505890E+04   -0.32105E-03   -0.55373E-04  1112   0.560E-02    0.259E-01
DAV:  27    -0.117559488766E+04    0.17124E-03   -0.24311E-04   904   0.361E-02
   1 F= -.11755949E+04 E0= -.11755891E+04  d E =-.116638E-01  mag=     1.0000

  free  energy   TOTEN  =     -1175.59488766 eV
  energy  without entropy=    -1175.58322383  energy(sigma->0) =    -1175.58905574

 spin component 1
 k-point     1 :       0.2300    0.2700   -0.2500
  band No.  band energies     occupation
    372      -0.7446      1.00000
    373      -0.7326      1.00000
    374      -0.7158      1.00000
    375      -0.7057      1.00000
    376      -0.6988      1.00000
    377      -0.6867      1.00000
    378       2.3106      0.00000
    379       2.4587      0.00000
    380       2.4909      0.00000
    381       2.4999      0.00000
    382       2.5475      0.00000
    383       2.9333      0.00000
 spin component 2
 k-point     1 :       0.2300    0.2700   -0.2500
  band No.  band energies     occupation
    371      -0.6703      1.00000
    372      -0.6599      1.00000
    373      -0.6437      0.99960
    374      -0.6251      0.97944
    375      -0.6191      0.94716
    376      -0.6062      0.75962
    377      -0.5894      0.31418
    378       2.3748      0.00000
    379       2.4810      0.00000
    380       2.5011      0.00000
    381       2.5537      0.00000
    382       2.5860      0.00000
```

This single point took 8 min of wall time on 16 CPU cores. Its potentials at the atoms were these, and are compared with those of the old charge's relaxed cell. Its atoms are H 1 to 4, N 5 to 28, O 29 to 103, Na 104 to 115 and Hg 116 to 123.

```
       1 -40.3138       2 -40.3825       3 -40.5207       4 -40.3288       5 -77.1522
       6 -77.5014       7 -77.0892       8 -77.5134       9 -77.1504      10 -77.1423
      11 -77.5814      12 -77.4742      13 -77.1424      14 -77.2720      15 -77.0886
      16 -77.3473      17 -77.2127      18 -77.3553      19 -77.0822      20 -77.3621
      21 -74.9213      22 -77.2471      23 -77.5094      24 -77.6427      25 -77.1162
      26 -77.5343      27 -77.1009      28 -77.3697      29 -79.0882      30 -79.7873
      31 -79.0058      32 -79.2791      33 -79.1072      34 -78.9656      35 -79.0180
      36 -79.4732      37 -79.3700      38 -78.9635      39 -79.2706      40 -78.9916
      41 -79.0062      42 -79.4861      43 -78.9475      44 -79.2813      45 -79.6421
      46 -79.4765      47 -79.1229      48 -78.9894      49 -79.2134      50 -79.0275
      51 -78.9576      52 -79.0440      53 -79.1662      54 -79.0211      55 -79.4090
      56 -78.9325      57 -79.3867      58 -79.0293      59 -78.9784      60 -79.4243
      61 -78.7975      62 -78.5858      63 -79.3496      64 -79.1154      65 -78.9761
      66 -79.5349      67 -79.1494      68 -79.6985      69 -78.9852      70 -79.4544
      71 -79.3356      72 -78.9731      73 -79.4890      74 -79.2156      75 -78.9564
      76 -79.4284      77 -79.0041      78 -78.9642      79 -79.3417      80 -79.0266
      81 -79.4264      82 -79.8001      83 -79.4036      84 -79.3975      85 -78.9431
      86 -79.1917      87 -79.0317      88 -79.0613      89 -80.0291      90 -79.2365
      91 -80.0821      92 -79.3248      93 -79.0440      94 -79.5643      95 -79.0115
      96 -78.9576      97 -79.7646      98 -78.5906      99 -78.6292     100 -79.2211
     101 -79.0717     102 -78.9500     103 -79.3723     104 -51.3506     105 -51.3636
     106 -51.6058     107 -51.3826     108 -51.3607     109 -51.4612     110 -51.2851
     111 -51.3830     112 -51.4489     113 -51.3451     114 -51.7060     115 -51.4075
     116 -46.9646     117 -47.1434     118 -46.9550     119 -47.0056     120 -47.0025
     121 -47.0893     122 -47.3495     123 -47.1146
```

Here p = 0.000, and C = 0.270 V with a scatter of 0.145 V, so the correction is 0.000 − 0.6767 × (0.000)² + 0.6767 × (1.000)² − (1.000)(0.270) − (+1)(0.000) = +0.407 eV. Charge +1 then relaxes by (−1175.5891 + (0.407)) − (−1176.0854 + (0.183)) = 0.72 eV. At these atoms the hole is spread widely enough to count as a band's, so the defect's own relaxation energy may be larger than this.

At charge 0, with the atoms of charge +1, VASP ended with these iterations and levels, in eV.

```
       N       E                     dE             d eps       ncg     rms          rms(c)
...
DAV:   2    -0.117475815073E+04    0.93771E-01   -0.25100E+00  1096   0.470E+00    0.288E+00
DAV:   3    -0.117475801955E+04    0.13118E-03   -0.64074E-01   944   0.166E+00    0.144E+00
DAV:   4    -0.117475026179E+04    0.77578E-02   -0.65278E-02  1000   0.673E-01    0.722E-01
DAV:   5    -0.117475014502E+04    0.11677E-03   -0.39190E-02   912   0.406E-01    0.303E-01
DAV:   6    -0.117474875817E+04    0.13868E-02   -0.54711E-03   992   0.202E-01    0.135E-01
DAV:   7    -0.117474866907E+04    0.89098E-04   -0.23159E-03   808   0.105E-01
   1 F= -.11747487E+04 E0= -.11747487E+04  d E =-.919349E-28

  free  energy   TOTEN  =     -1174.74866907 eV
  energy  without entropy=    -1174.74866907  energy(sigma->0) =    -1174.74866907

 k-point     1 :       0.2300    0.2700   -0.2500
  band No.  band energies     occupation
    372      -0.7074      2.00000
    373      -0.6807      2.00000
    374      -0.6460      2.00000
    375      -0.5285      2.00000
    376      -0.3419      2.00000
    377       1.9282      2.00000
    378       2.3666      0.00000
    379       2.4175      0.00000
    380       2.4620      0.00000
    381       2.7424      0.00000
    382       2.7717      0.00000
    383       2.8578      0.00000
```

This single point took 2 min of wall time on 16 CPU cores. Its potentials at the atoms were these, and are compared with those of the old charge's relaxed cell. Its atoms are H 1 to 4, N 5 to 28, O 29 to 103, Na 104 to 115 and Hg 116 to 123.

```
       1 -40.5457       2 -40.5384       3 -39.9258       4 -40.5428       5 -77.4299
       6 -77.4286       7 -76.6855       8 -77.2520       9 -77.2121      10 -77.4808
      11 -77.8198      12 -77.8423      13 -77.2031      14 -77.5939      15 -77.1245
      16 -77.2701      17 -77.3383      18 -77.5871      19 -77.0658      20 -77.3938
      21 -73.3551      22 -77.2584      23 -77.7603      24 -77.5012      25 -77.1778
      26 -77.1379      27 -76.9195      28 -77.3009      29 -79.4256      30 -79.9989
      31 -79.0089      32 -79.6513      33 -79.4392      34 -78.9294      35 -79.0065
      36 -79.5193      37 -79.3123      38 -79.1854      39 -79.3382      40 -78.6069
      41 -78.8740      42 -79.2773      43 -79.2799      44 -79.5463      45 -80.0087
      46 -79.7336      47 -79.4065      48 -78.9898      49 -79.0367      50 -79.0455
      51 -79.2653      52 -79.0337      53 -79.1673      54 -79.0594      55 -79.6373
      56 -79.2535      57 -79.7290      58 -79.0385      59 -78.9501      60 -79.7350
      61 -78.1788      62 -78.7369      63 -79.1239      64 -79.2066      65 -78.5443
      66 -79.3533      67 -79.1779      68 -79.8416      69 -79.0084      70 -79.2927
      71 -79.0718      72 -78.6773      73 -79.4995      74 -79.4533      75 -79.0755
      76 -79.1526      77 -78.9208      78 -78.4936      79 -79.3342      80 -79.1572
      81 -79.3436      82 -79.7260      83 -79.7059      84 -79.0752      85 -78.9661
      86 -79.1937      87 -78.8751      88 -79.0341      89 -78.5181      90 -79.0615
      91 -78.6029      92 -79.5677      93 -79.1145      94 -79.3283      95 -79.0169
      96 -78.7620      97 -79.0452      98 -78.7223      99 -78.7241     100 -79.2053
     101 -79.3423     102 -78.9275     103 -79.5168     104 -51.5849     105 -51.4390
     106 -51.4054     107 -51.3703     108 -51.4964     109 -51.6357     110 -51.6000
     111 -51.2898     112 -51.6530     113 -51.1495     114 -51.6693     115 -51.5835
     116 -47.0771     117 -46.9266     118 -47.1244     119 -47.2634     120 -47.0099
     121 -47.1872     122 -46.4422     123 -47.0942
```

Here p = −0.615, and C = −0.048 V with a scatter of 0.073 V, so the correction is 0.183 − 0.6767 × (0.385)² + 0.6767 × (−0.615)² − (−0.615)(−0.048) − (−1)(0.078) = +0.387 eV. Charge 0 then relaxes by (−1174.7487 + (0.387)) − (−1176.0885 + (0.000)) = 1.73 eV.

The level is the difference of the two formation energies, 1.12 − (−0.12) = 1.24 eV above the valence band. A carrier spread out at the other charge's atoms, so the marked energies may be only bounds, with no band shape.

| The carrier comes from or goes to the | Zero-phonon line (eV) | Absorption (eV) | Emission (eV) | Width at 300 K (eV) |
|---|---|---|---|---|
| conduction band | 4.39 − 1.24 = 3.16 | 3.16 + 0.72 = 3.88 ± 0.15 or more | 3.16 − 1.73 = 1.43 ± 0.10 |  |
| valence band | 1.24 | 1.24 + 1.73 = 2.96 ± 0.10 | 1.24 − 0.72 = 0.52 ± 0.15 or less |  |

### The H-on-Na antisite (0/−1)

Among the native defects, the two relaxed states gave these values.

| State | E_defect − E_perfect (eV) | Far atoms' constant (V) | E_corr (eV) | E_f against the pure elements, at E_F = 0 (eV) |
|---|---|---|---|---|
| H-on-Na antisite at 0 | 3.142 | 0.000 | 0.000 | 3.27 |
| H-on-Na antisite at −1 | 5.176 | −0.048 | 0.213 | 6.94 |

At charge 0, with the atoms of charge −1, VASP ended with these iterations and levels, in eV.

```
       N       E                     dE             d eps       ncg     rms          rms(c)
...
DAV:   3    -0.117863687183E+04    0.30360E-02   -0.62759E-01   976   0.161E+00    0.148E+00
DAV:   4    -0.117862919851E+04    0.76733E-02   -0.64864E-02   968   0.661E-01    0.722E-01
DAV:   5    -0.117862870148E+04    0.49704E-03   -0.39256E-02   904   0.406E-01    0.316E-01
DAV:   6    -0.117862731513E+04    0.13863E-02   -0.57386E-03  1016   0.214E-01    0.137E-01
DAV:   7    -0.117862725150E+04    0.63630E-04   -0.24908E-03   856   0.108E-01    0.715E-02
DAV:   8    -0.117862710988E+04    0.14162E-03   -0.21204E-04   440   0.522E-02
   1 F= -.11786271E+04 E0= -.11786271E+04  d E =-.385079E-16

  free  energy   TOTEN  =     -1178.62710988 eV
  energy  without entropy=    -1178.62710988  energy(sigma->0) =    -1178.62710988

 k-point     1 :       0.2300    0.2700   -0.2500
  band No.  band energies     occupation
    372      -0.5543      2.00000
    373      -0.4645      2.00000
    374      -0.4327      2.00000
    375      -0.4198      2.00000
    376      -0.3942      2.00000
    377      -0.1078      2.00000
    378       0.4222      0.00000
    379       2.4341      0.00000
    380       2.4852      0.00000
    381       2.5494      0.00000
    382       2.5778      0.00000
    383       2.6640      0.00000
```

This single point took 2 min of wall time on 16 CPU cores. Its potentials at the atoms were these, and are compared with those of the old charge's relaxed cell. Its atoms are H 1 to 5, N 6 to 29, O 30 to 105, Na 106 to 116 and Hg 117 to 124.

```
       1 -41.1057       2 -40.3553       3 -40.2923       4 -40.4010       5 -41.0190
       6 -77.1316       7 -77.1915       8 -78.1635       9 -77.2600      10 -77.2078
      11 -77.2177      12 -77.9094      13 -78.0921      14 -76.8700      15 -77.4960
      16 -76.9650      17 -77.4616      18 -77.6502      19 -77.3033      20 -76.8426
      21 -77.8183      22 -77.0298      23 -77.2157      24 -77.5351      25 -77.4306
      26 -76.8564      27 -76.8952      28 -76.5468      29 -77.3785      30 -79.1370
      31 -80.0774      32 -78.6938      33 -80.0785      34 -79.3673      35 -78.7472
      36 -78.9506      37 -79.5927      38 -79.0227      39 -78.9414      40 -80.0230
      41 -80.0016      42 -78.6386      43 -79.1629      44 -78.9351      45 -79.1051
      46 -80.1641      47 -79.8979      48 -79.2882      49 -78.6805      50 -79.2920
      51 -78.9006      52 -79.0295      53 -79.0603      54 -79.2694      55 -79.0064
      56 -79.5398      57 -78.9669      58 -79.9835      59 -78.7292      60 -78.7774
      61 -79.6808      62 -78.4941      63 -78.6985      64 -79.0895      65 -79.7521
      66 -80.6907      67 -79.1288      68 -79.1385      69 -79.6855      70 -78.6440
      71 -79.2300      72 -78.7052      73 -78.3496      74 -78.8347      75 -79.5092
      76 -79.1507      77 -79.4954      78 -79.1782      79 -78.7464      80 -80.0780
      81 -79.6058      82 -79.3205      83 -79.1293      84 -79.5394      85 -79.4340
      86 -78.7443      87 -78.6579      88 -79.2775      89 -78.4836      90 -79.0026
      91 -78.8377      92 -79.1990      93 -78.8476      94 -79.3574      95 -79.0282
      96 -79.3531      97 -78.6654      98 -78.3472      99 -79.0354     100 -79.3424
     101 -78.5187     102 -79.6739     103 -79.0237     104 -78.6501     105 -79.3882
     106 -51.3179     107 -51.1945     108 -51.6076     109 -51.5220     110 -51.4144
     111 -51.3432     112 -51.4662     113 -51.6681     114 -51.2776     115 -51.5485
     116 -51.3552     117 -46.9651     118 -46.9616     119 -47.3729     120 -47.2214
     121 -46.9226     122 -48.4676     123 -46.7709     124 -46.8662
```

Here p = 0.615, and C = 0.039 V with a scatter of 0.041 V, so the correction is 0.213 − 0.6767 × (−0.385)² + 0.6767 × (0.615)² − (0.615)(0.039) − (+1)(−0.048) = +0.392 eV. Charge 0 then relaxes by (−1178.6271 + (0.392)) − (−1179.7433 + (0.000)) = 1.51 eV.

At charge −1, with the atoms of charge 0, VASP ended with these iterations and levels, in eV.

```
       N       E                     dE             d eps       ncg     rms          rms(c)
...
DAV:  11    -0.117731063629E+04   -0.38856E-01   -0.88265E-01  2048   0.182E+00    0.186E+00
DAV:  12    -0.117731205976E+04   -0.14235E-02   -0.10722E-01  1896   0.772E-01    0.126E+00
DAV:  13    -0.117731412790E+04   -0.20681E-02   -0.59378E-02  1944   0.528E-01    0.605E-01
DAV:  14    -0.117731742364E+04   -0.32957E-02   -0.20506E-02  1880   0.397E-01    0.309E-01
DAV:  15    -0.117731743082E+04   -0.71781E-05   -0.76312E-03  1848   0.200E-01    0.152E-01
DAV:  16    -0.117731752257E+04   -0.91744E-04   -0.23296E-03  1296   0.915E-02
   1 F= -.11773175E+04 E0= -.11773138E+04  d E =-.748069E-02  mag=     1.0000

  free  energy   TOTEN  =     -1177.31752257 eV
  energy  without entropy=    -1177.31004187  energy(sigma->0) =    -1177.31378222

 spin component 1
 k-point     1 :       0.2300    0.2700   -0.2500
  band No.  band energies     occupation
    373      -0.6294      1.00000
    374      -0.6096      1.00000
    375      -0.5672      1.00000
    376      -0.4621      1.00000
    377      -0.3650      1.00000
    378       2.4648      0.82985
    379       2.4926      0.15562
    380       2.5092      0.01453
    381       2.5610      0.00000
    382       2.7720      0.00000
    383       2.8937      0.00000
    384       2.9011      0.00000
 spin component 2
 k-point     1 :       0.2300    0.2700   -0.2500
  band No.  band energies     occupation
    372      -0.6409      1.00000
    373      -0.6231      1.00000
    374      -0.6011      1.00000
    375      -0.5573      1.00000
    376      -0.4562      1.00000
    377      -0.3599      1.00000
    378       2.5431      0.00000
    379       2.5708      0.00000
    380       2.5834      0.00000
    381       2.6481      0.00000
    382       2.8218      0.00000
    383       2.9522      0.00000
```

This single point took 5 min of wall time on 16 CPU cores. Its potentials at the atoms were these, and are compared with those of the old charge's relaxed cell. Its atoms are H 1 to 5, N 6 to 29, O 30 to 105, Na 106 to 116 and Hg 117 to 124.

```
       1 -40.3637       2 -40.5091       3 -40.3852       4 -40.4072       5 -40.8813
       6 -77.4406       7 -77.3438       8 -77.6797       9 -77.3487      10 -77.2179
      11 -77.2953      12 -77.8252      13 -77.6864      14 -76.9042      15 -77.2814
      16 -77.1133      17 -77.4436      18 -77.3056      19 -77.2057      20 -77.0265
      21 -77.3162      22 -77.0839      23 -77.4044      24 -77.6302      25 -77.5637
      26 -77.0902      27 -77.0569      28 -76.7992      29 -77.2676      30 -79.1981
      31 -79.9772      32 -78.7107      33 -79.5716      34 -79.1262      35 -78.9325
      36 -79.0269      37 -79.5816      38 -79.2050      39 -79.2234      40 -79.2041
      41 -79.6556      42 -78.8331      43 -79.2613      44 -79.2330      45 -79.0729
      46 -79.8639      47 -79.7486      48 -79.1333      49 -78.7282      50 -79.3059
      51 -79.0358      52 -79.0890      53 -78.9897      54 -79.3079      55 -79.0500
      56 -79.6930      57 -79.0801      58 -79.6418      59 -78.7237      60 -78.9373
      61 -79.3333      62 -78.5606      63 -78.6038      64 -79.2085      65 -79.1888
      66 -80.4349      67 -79.2811      68 -79.3326      69 -79.8035      70 -78.8462
      71 -79.3920      72 -78.8964      73 -78.6037      74 -78.8681      75 -79.4120
      76 -79.1197      77 -79.0528      78 -79.2833      79 -78.9120      80 -79.5907
      81 -79.2734      82 -79.1479      83 -79.2770      84 -79.6589      85 -79.5685
      86 -78.9079      87 -78.8949      88 -79.1321      89 -78.7651      90 -79.2143
      91 -78.8617      92 -79.1447      93 -78.8968      94 -79.4461      95 -79.1775
      96 -79.4726      97 -78.9150      98 -78.5978      99 -79.2155     100 -78.4376
     101 -78.6364     102 -79.2136     103 -79.3530     104 -78.8377     105 -79.2425
     106 -51.4937     107 -51.4012     108 -51.6247     109 -51.5942     110 -51.5806
     111 -51.6071     112 -51.5889     113 -51.6973     114 -51.4115     115 -51.5597
     116 -51.5243     117 -46.9049     118 -47.0731     119 -46.6692     120 -47.0670
     121 -46.7820     122 -47.1181     123 -46.8562     124 -46.9879
```

Here p = 0.000, and C = −0.231 V with a scatter of 0.079 V, so the correction is 0.000 − 0.6767 × (0.000)² + 0.6767 × (−1.000)² − (−1.000)(−0.231) − (−1)(0.000) = +0.445 eV. Charge −1 then relaxes by (−1177.3138 + (0.445)) − (−1177.7092 + (0.213)) = 0.63 eV. At these atoms the electron is spread widely enough to count as a band's, so the defect's own relaxation energy may be larger than this.

The level is the difference of the two formation energies, 6.94 − (3.27) = 3.67 eV above the valence band. At charge −1 the electron is on a host Hg 4.8 Å away. A carrier spread out at the other charge's atoms, so the marked energies may be only bounds, with no band shape.

| The carrier comes from or goes to the | Zero-phonon line (eV) | Absorption (eV) | Emission (eV) | Width at 300 K (eV) |
|---|---|---|---|---|
| conduction band | 4.39 − 3.67 = 0.72 | 0.72 + 1.51 = 2.23 ± 0.20 | 0.72 − 0.63 = 0.09 ± 0.08 or less |  |
| valence band | 3.67 | 3.67 + 0.63 = 4.30 ± 0.08 or more | 3.67 − 1.51 = 2.16 ± 0.20 |  |

### The H-on-Na antisite (−1/−2)

Among the native defects, the two relaxed states gave these values.

| State | E_defect − E_perfect (eV) | Far atoms' constant (V) | E_corr (eV) | E_f against the pure elements, at E_F = 0 (eV) |
|---|---|---|---|---|
| H-on-Na antisite at −1 | 5.176 | −0.048 | 0.213 | 6.94 |
| H-on-Na antisite at −2 | 7.394 | −0.046 | 0.951 | 11.32 |

At charge −1, with the atoms of charge −2, VASP ended with these iterations and levels, in eV.

```
       N       E                     dE             d eps       ncg     rms          rms(c)
...
DAV:  11    -0.117657212581E+04   -0.52237E-01   -0.81606E-01  2144   0.175E+00    0.195E+00
DAV:  12    -0.117656375159E+04    0.83742E-02   -0.57114E-02  1992   0.609E-01    0.128E+00
DAV:  13    -0.117656480569E+04   -0.10541E-02   -0.62705E-02  1936   0.716E-01    0.290E-01
DAV:  14    -0.117656444965E+04    0.35604E-03   -0.11478E-02  2208   0.280E-01    0.202E-01
DAV:  15    -0.117656402912E+04    0.42053E-03   -0.23622E-03  1528   0.127E-01    0.879E-02
DAV:  16    -0.117656383455E+04    0.19458E-03   -0.49033E-04   992   0.742E-02
   1 F= -.11765638E+04 E0= -.11765638E+04  d E =-.234405E-17  mag=     1.0000

  free  energy   TOTEN  =     -1176.56383455 eV
  energy  without entropy=    -1176.56383455  energy(sigma->0) =    -1176.56383455

 spin component 1
 k-point     1 :       0.2300    0.2700   -0.2500
  band No.  band energies     occupation
    373      -0.5753      1.00000
    374      -0.4977      1.00000
    375      -0.4040      1.00000
    376      -0.3731      1.00000
    377      -0.2614      1.00000
    378      -0.1413      1.00000
    379       2.0672      0.00000
    380       2.5409      0.00000
    381       2.5950      0.00000
    382       2.6129      0.00000
    383       2.7655      0.00000
    384       2.8728      0.00000
 spin component 2
 k-point     1 :       0.2300    0.2700   -0.2500
  band No.  band energies     occupation
    372      -0.5976      1.00000
    373      -0.5122      1.00000
    374      -0.4969      1.00000
    375      -0.3955      1.00000
    376      -0.3700      1.00000
    377      -0.2602      1.00000
    378       0.5969      0.00000
    379       2.0840      0.00000
    380       2.5524      0.00000
    381       2.6024      0.00000
    382       2.6188      0.00000
    383       2.7986      0.00000
```

This single point took 3 min of wall time on 16 CPU cores. Its potentials at the atoms were these, and are compared with those of the old charge's relaxed cell. Its atoms are H 1 to 5, N 6 to 29, O 30 to 105, Na 106 to 116 and Hg 117 to 124.

```
       1 -40.4536       2 -40.2598       3 -40.3775       4 -40.6347       5 -42.1611
       6 -77.2842       7 -77.2420       8 -76.8108       9 -77.4589      10 -77.0015
      11 -77.2683      12 -77.5384      13 -77.8317      14 -76.8318      15 -77.3630
      16 -77.1320      17 -77.2942      18 -77.0771      19 -78.5093      20 -77.0921
      21 -77.6138      22 -76.9809      23 -77.2762      24 -77.6772      25 -77.6419
      26 -77.2316      27 -76.9884      28 -76.7160      29 -77.5124      30 -79.1641
      31 -79.6515      32 -78.6298      33 -79.6403      34 -79.2551      35 -78.9444
      36 -78.6331      37 -79.3541      38 -79.0629      39 -79.0897      40 -79.6444
      41 -78.7184      42 -78.8743      43 -79.3995      44 -79.0787      45 -80.5255
      46 -79.9918      47 -79.4217      48 -79.0336      49 -78.5973      50 -79.1237
      51 -79.0638      52 -79.0873      53 -78.9369      54 -79.1153      55 -78.7301
      56 -79.2884      57 -79.0245      58 -79.7516      59 -78.7047      60 -78.9286
      61 -79.3550      62 -78.5076      63 -78.9163      64 -79.3071      65 -78.9629
      66 -78.6210      67 -79.1648      68 -79.1540      69 -79.8359      70 -79.0317
      71 -79.4796      72 -78.7648      73 -78.5656      74 -78.7832      75 -79.6405
      76 -80.3099      77 -78.8672      78 -79.3684      79 -78.9638      80 -78.7682
      81 -79.5687      82 -78.7947      83 -79.1472      84 -79.8309      85 -79.5353
      86 -78.8078      87 -79.0031      88 -79.4571      89 -78.5367      90 -79.0551
      91 -78.7806      92 -79.3181      93 -78.8139      94 -79.4748      95 -79.0125
      96 -79.5245      97 -79.0359      98 -78.5212      99 -79.2031     100 -78.4256
     101 -78.4488     102 -79.3625     103 -79.2282     104 -78.9529     105 -81.4350
     106 -51.4130     107 -51.5279     108 -51.4322     109 -51.3844     110 -51.4682
     111 -51.4053     112 -51.4842     113 -51.6291     114 -51.4266     115 -51.2981
     116 -51.5689     117 -46.9508     118 -47.1295     119 -46.9873     120 -47.3794
     121 -47.2835     122 -47.2022     123 -46.8499     124 -47.1146
```

Here p = 1.229, and C = 0.055 V with a scatter of 0.041 V, so the correction is 0.951 − 0.6767 × (−0.771)² + 0.6767 × (0.229)² − (0.229)(0.055) − (+1)(−0.046) = +0.618 eV. Charge −1 then relaxes by (−1176.5638 + (0.618)) − (−1177.7092 + (0.213)) = 1.55 eV.

At charge −2, with the atoms of charge −1, VASP ended with these iterations and levels, in eV.

```
       N       E                     dE             d eps       ncg     rms          rms(c)
...
DAV:   7    -0.117547219517E+04    0.36280E-02   -0.26699E-02   984   0.422E-01    0.596E-01
DAV:   8    -0.117546633940E+04    0.58558E-02   -0.29715E-02  1016   0.340E-01    0.242E-01
DAV:   9    -0.117546561646E+04    0.72294E-03   -0.37472E-03   776   0.174E-01    0.239E-01
DAV:  10    -0.117546479421E+04    0.82225E-03   -0.22675E-03   536   0.114E-01    0.159E-01
DAV:  11    -0.117546401581E+04    0.77840E-03   -0.63185E-03   944   0.275E-01    0.905E-02
DAV:  12    -0.117546407456E+04   -0.58749E-04   -0.19866E-03   728   0.936E-02
   1 F= -.11754641E+04 E0= -.11754633E+04  d E =-.163847E-02

  free  energy   TOTEN  =     -1175.46407456 eV
  energy  without entropy=    -1175.46243608  energy(sigma->0) =    -1175.46325532

 k-point     1 :       0.2300    0.2700   -0.2500
  band No.  band energies     occupation
    373      -0.5784      2.00000
    374      -0.5475      2.00000
    375      -0.5078      2.00000
    376      -0.4673      2.00000
    377      -0.4041      2.00000
    378       2.2708      1.97800
    379       2.3356      0.02200
    380       2.3792      0.00000
    381       2.5583      0.00000
    382       2.8128      0.00000
    383       2.8658      0.00000
    384       2.9428      0.00000
```

This single point took 4 min of wall time on 16 CPU cores. Its potentials at the atoms were these, and are compared with those of the old charge's relaxed cell. Its atoms are H 1 to 5, N 6 to 29, O 30 to 105, Na 106 to 116 and Hg 117 to 124.

```
       1 -39.6385       2 -40.2140       3 -40.6322       4 -40.6661       5 -40.8364
       6 -77.4802       7 -77.6222       8 -77.5017       9 -77.5605      10 -77.0450
      11 -77.2697      12 -76.9444      13 -77.3767      14 -76.9982      15 -77.4714
      16 -77.2707      17 -77.5485      18 -76.8904      19 -77.3073      20 -77.1946
      21 -77.2145      22 -77.2678      23 -77.4398      24 -77.7808      25 -77.7164
      26 -77.2964      27 -77.2511      28 -76.8977      29 -77.4169      30 -79.1987
      31 -78.7370      32 -78.8396      33 -79.3956      34 -79.3606      35 -79.0693
      36 -78.8548      37 -79.6253      38 -79.4617      39 -79.2835      40 -79.0091
      41 -79.5172      42 -79.0060      43 -79.4407      44 -79.2776      45 -79.1323
      46 -79.7034      47 -78.8060      48 -79.3248      49 -78.8060      50 -79.3895
      51 -79.1709      52 -79.0508      53 -78.7980      54 -79.3593      55 -78.8459
      56 -78.7757      57 -79.0612      58 -79.3794      59 -78.8218      60 -79.0889
      61 -79.5435      62 -78.8084      63 -78.8479      64 -79.3814      65 -78.7011
      66 -80.3222      67 -79.5486      68 -79.3657      69 -79.9479      70 -79.0450
      71 -79.5311      72 -79.0802      73 -78.6974      74 -79.0242      75 -79.5805
      76 -79.1740      77 -78.6204      78 -79.5002      79 -79.0893      80 -79.4810
      81 -79.1265      82 -78.7126      83 -79.5222      84 -79.8272      85 -79.7291
      86 -79.0984      87 -79.0980      88 -79.2258      89 -78.8236      90 -79.2502
      91 -79.0903      92 -79.2604      93 -79.1087      94 -79.5758      95 -79.1937
      96 -79.6364      97 -79.0968      98 -78.6834      99 -79.3936     100 -77.3422
     101 -78.5400     102 -79.1008     103 -79.3683     104 -78.9880     105 -79.2739
     106 -51.5649     107 -51.6668     108 -51.6528     109 -51.7503     110 -51.4070
     111 -51.5933     112 -51.6408     113 -51.6403     114 -51.5425     115 -51.3525
     116 -51.5123     117 -46.9310     118 -47.3032     119 -46.6632     120 -47.2403
     121 -47.0780     122 -45.0778     123 -47.1425     124 -47.0982
```

Here p = 0.615, and C = −0.165 V with a scatter of 0.087 V, so the correction is 0.213 − 0.6767 × (−0.385)² + 0.6767 × (−1.385)² − (−1.385)(−0.165) − (−1)(−0.048) = +1.134 eV. Charge −2 then relaxes by (−1175.4633 + (1.134)) − (−1175.4910 + (0.951)) = 0.21 eV.

The level is the difference of the two formation energies, 11.32 − (6.94) = 4.38 eV above the valence band. At charge −1 the electron is on a host Hg 4.8 Å away. At charge −2 an electron is on a host Hg 3.8 Å away. No band shape: the two structures differ by up to 1.3 Å, by a rebuilding or a change of site, so absorption and emission needn't belong to one cycle.

| The carrier comes from or goes to the | Zero-phonon line (eV) | Absorption (eV) | Emission (eV) | Width at 300 K (eV) |
|---|---|---|---|---|
| conduction band | 4.39 − 4.38 = 0.01 | 0.01 + 1.55 = 1.56 ± 0.23 | 0.01 − 0.21 = −0.20 ± 0.23 (so no light) |  |
| valence band | 4.38 | 4.38 + 0.21 = 4.59 ± 0.23 | 4.38 − 1.55 = 2.83 ± 0.23 |  |

### Limits

Only two points fix each parabola, so a large change of structure is described roughly. No transition's strength was calculated, nor the rate at which it would pass without light, so these are where bands would lie and not how bright they would be. An absorption above the gap would be hidden by the crystal's own. The error bars leave out the cell's size and the functional.
